# Simulated properties of LiScAlPbBr9, polymorph F3

The nominal charges in LiScAlPbBr9 are Li +1, Sc +3, Al +3, Pb +2 and Br -1. A structure search gave the polymorphs and their orderings their names. “The learned potential” is the interatomic potential of that search. Our DFT code, like VASP, is a plane-wave DFT code. These logs supplement a report on the compound, whose other calculations supply the inputs that aren't derived here.

F3-1, one ordering of polymorph F3, as relaxed in r²SCAN+rVV10 with no U, in fractional coordinates:
P-1; a 6.682, b 7.012, c 17.757, α 99.2, β 96.2, γ 99.7
Li 1e 0.500 0.500 0.000
Li 1b 0.000 0.000 0.500
Sc 2i 0.135 0.560 0.610
Al 2i 0.202 0.766 0.096
Pb 2i 0.725 0.868 0.272
Br 2i 0.281 0.786 0.975
Br 2i 0.473 0.485 0.669
Br 2i 0.337 0.903 0.582
Br 2i 0.918 0.218 0.632
Br 2i 0.309 0.487 0.124
Br 2i 0.373 0.031 0.188
Br 2i 0.802 0.638 0.527
Br 2i 0.854 0.762 0.100
Br 2i 0.046 0.734 0.737
Li has 6 Br at 2.68–2.95 Å; Sc has 6 Br at 2.56–2.71 Å; Al has 4 Br at 2.29–2.33 Å; Pb has 6 Br at 2.94–3.26 Å.
By those neighbours, no two Li share an anion; the Sc polyhedra share edges with one another and form isolated groups; no two Al share an anion; no two Pb share an anion. All the bonds between cations and anions together form a three-dimensional network.

A calculation below may use another cell or other axes, or relax the structure again.

## Charges and bonding of LiScAlPbBr9 in polymorph F3

Values are for ordering F3-1 (P-1) alone. It stands for 100% of this polymorph's weight at 300 K, which includes any orderings that have no DFT of their own.

Bader's analysis divides space at the surfaces across which the electron density has no gradient, so that each nucleus has a basin. The basins were found in the density of all electrons, rebuilt from the projector-augmented waves, with the weights of Yu and Trinkle in critic2. The smooth valence density was then added up in them, since a grid can't resolve the cusps at the nuclei.

The cell has 26 atoms, and these vectors in Å, which fix the axes x, y and z and all fractional coordinates: a₁ = (6.6817, -0.0037, 0.0048); a₂ = (-1.1750, 6.9130, -0.0069); a₃ = (-1.9319, -3.2008, 17.3587). The density is that of r²SCAN+rVV10 in VASP at 600 eV, on a 4×4×2 mesh of k-points, and is tabulated on a grid of 120×120×300 points.

```
       N       E                     dE             d eps       ncg     rms          rms(c)
DAV:   1    -0.433816076704E+03   -0.43382E+03   -0.46503E+00  6440   0.110E+01    0.254E+00
DAV:   2    -0.433831255568E+03   -0.15179E-01   -0.41620E-01  8232   0.414E+00    0.187E+00
DAV:   3    -0.433828338615E+03    0.29170E-02   -0.11999E-01  7120   0.162E+00    0.390E-01
DAV:   4    -0.433828350336E+03   -0.11720E-04   -0.24087E-02  7688   0.725E-01    0.303E-01
DAV:   5    -0.433827889697E+03    0.46064E-03   -0.29948E-03  7744   0.256E-01    0.218E-01
DAV:   6    -0.433827825355E+03    0.64342E-04   -0.97067E-04  7440   0.129E-01    0.496E-02
DAV:   7    -0.433827906039E+03   -0.80684E-04   -0.13545E-04  6936   0.677E-02    0.479E-02
DAV:   8    -0.433827923374E+03   -0.17334E-04   -0.16862E-05  4232   0.275E-02    0.193E-02
DAV:   9    -0.433827920433E+03    0.29406E-05   -0.56489E-06  3768   0.317E-02
   1 F= -.43382792E+03 E0= -.43382792E+03  d E =-.177366E-25
```

This is critic2's table, with the atoms in order of atomic number. Volumes are in bohr³, each of 0.14818 Å³. The last column has the valence electrons in each basin, and the columns cp, ncp and mult, which label the sites, aren't used. Nor are Pop and Lap, the sums of the whole density and its Laplacian, which the cusps spoil.

```
* Integrated atomic properties
# Integrable properties 1 to 4
# Id   cp   ncp   Name  Z   mult     Volume            Pop             Lap          electrons
  1    1    1      Li   3   --   2.79655776E+01  2.08991019E+00  3.95912057E-01  2.08685290E+00
  2    2    2      Li   3   --   2.75820209E+01  2.08889656E+00 -5.94663633E-03  2.08584327E+00
  3    3    3      Al   13  --   3.72113008E+01  1.07259221E+01  6.97086766E-01  6.97314745E-01
  4    4    3      Al   13  --   3.72113008E+01  1.07259221E+01  6.97086766E-01  6.97314745E-01
  5    5    4      Sc   21  --   7.09218964E+01  2.01903810E+01 -5.58478021E-02  9.09650578E+00
  6    6    4      Sc   21  --   7.09218964E+01  2.01903810E+01 -5.58478021E-02  9.09650578E+00
  7    7    5      Br   35  --   2.88250784E+02  3.44114836E+01  1.49323149E-01  7.79110870E+00
  8    8    6      Br   35  --   2.48548253E+02  3.56857075E+01 -3.64760622E-01  7.60694850E+00
  9    9    6      Br   35  --   2.48548253E+02  3.56857075E+01 -3.64760622E-01  7.60694850E+00
  10   10   7      Br   35  --   2.57377859E+02  3.41778776E+01 -8.69495681E-02  7.65485002E+00
  11   11   8      Br   35  --   2.62576131E+02  3.49154238E+01  6.14873551E-01  7.67104105E+00
  12   12   9      Br   35  --   2.78603357E+02  3.48495816E+01 -8.78625290E-01  7.79507773E+00
  13   13   10     Br   35  --   2.68009650E+02  3.45595768E+01  2.25526084E-01  7.72616250E+00
  14   14   11     Br   35  --   2.45119826E+02  3.45283659E+01 -2.25245069E-01  7.70376560E+00
  15   15   12     Br   35  --   2.79621807E+02  3.44774504E+01 -1.58322920E-01  7.77573447E+00
  16   16   13     Br   35  --   2.65539040E+02  3.50541575E+01 -2.55013488E-01  7.60943728E+00
  17   17   13     Br   35  --   2.65539040E+02  3.50541575E+01 -2.55013487E-01  7.60943728E+00
  18   18   12     Br   35  --   2.79621807E+02  3.44774504E+01 -1.58322919E-01  7.77573447E+00
  19   19   11     Br   35  --   2.45119826E+02  3.45283659E+01 -2.25245070E-01  7.70376560E+00
  20   20   9      Br   35  --   2.78603357E+02  3.48495816E+01 -8.78625289E-01  7.79507773E+00
  21   21   5      Br   35  --   2.88250784E+02  3.44114836E+01  1.49323149E-01  7.79110870E+00
  22   22   8      Br   35  --   2.62576131E+02  3.49154238E+01  6.14873551E-01  7.67104105E+00
  23   23   7      Br   35  --   2.57377859E+02  3.41778776E+01 -8.69495687E-02  7.65485002E+00
  24   24   10     Br   35  --   2.68009650E+02  3.45595768E+01  2.25526084E-01  7.72616250E+00
  25   25   14     Pb   82  --   1.75407164E+02  7.89010908E+01  1.42972497E-01  1.47857058E+01
  26   26   14     Pb   82  --   1.75407164E+02  7.89010908E+01  1.42972498E-01  1.47857058E+01
------------------------------------------------------------------------------------------------
  Sum                            5.40992174E+03  8.49132844E+02 -1.29490862E-12  1.92000001E+02
```

critic2 took 19.0 s, reading the grids included, with 16 threads (AMD EPYC).

The basins hold 192.000 of the cell's 192 valence electrons, and fill 801.67 of its 801.67 Å³. An atom's charge is the valence count that the calculation gives it, less the electrons N in its basin. Its radius is that of a sphere of the basin's volume.

| Site | Atoms | Fractional position | Valence | N | Charge (e) | Volume (Å³) | Radius (Å) |
| --- | --- | --- | --- | --- | --- | --- | --- |
| Li1 | 1 | 0.500 0.500 0.000 | 3 | 2.087 | +0.913 | 4.14 | 1.00 |
| Li2 | 1 | 0.000 0.000 0.500 | 3 | 2.086 | +0.914 | 4.09 | 0.99 |
| Sc | 2 | 0.135 0.560 0.610 | 11 | 9.097 | +1.903 | 10.51 | 1.36 |
| Al | 2 | 0.202 0.766 0.096 | 3 | 0.697 | +2.303 | 5.51 | 1.10 |
| Pb | 2 | 0.725 0.868 0.272 | 16 | 14.786 | +1.214 | 25.99 | 1.84 |
| Br1 | 2 | 0.281 0.786 0.975 | 7 | 7.791 | -0.791 | 42.71 | 2.17 |
| Br2 | 2 | 0.473 0.485 0.669 | 7 | 7.607 | -0.607 | 36.83 | 2.06 |
| Br3 | 2 | 0.337 0.903 0.582 | 7 | 7.655 | -0.655 | 38.14 | 2.09 |
| Br4 | 2 | 0.918 0.218 0.632 | 7 | 7.671 | -0.671 | 38.91 | 2.10 |
| Br5 | 2 | 0.309 0.487 0.124 | 7 | 7.795 | -0.795 | 41.28 | 2.14 |
| Br6 | 2 | 0.373 0.031 0.188 | 7 | 7.726 | -0.726 | 39.71 | 2.12 |
| Br7 | 2 | 0.802 0.638 0.527 | 7 | 7.704 | -0.704 | 36.32 | 2.05 |
| Br8 | 2 | 0.854 0.762 0.100 | 7 | 7.776 | -0.776 | 41.44 | 2.15 |
| Br9 | 2 | 0.046 0.734 0.737 | 7 | 7.609 | -0.609 | 39.35 | 2.11 |

For an error bar the charges were found again in r²SCAN with lighter settings: 500 eV, a 2×2×1 mesh, a grid of 96×100×250 points and no rVV10.

```
* Integrated atomic properties
# Integrable properties 1 to 4
# Id   cp   ncp   Name  Z   mult     Volume            Pop             Lap          electrons
  1    1    1      Li   3   --   2.81868034E+01  2.09377990E+00 -1.06300481E-01  2.08710410E+00
  2    2    2      Li   3   --   2.78264515E+01  2.09296655E+00 -7.27027235E-02  2.08629289E+00
  3    3    3      Al   13  --   3.74738536E+01  1.05132461E+01 -3.77973585E+00  7.02167717E-01
  4    4    3      Al   13  --   3.74738536E+01  1.05132461E+01 -3.77973585E+00  7.02167717E-01
  5    5    4      Sc   21  --   7.11039336E+01  1.90794197E+01 -2.90981984E-05  9.09592776E+00
  6    6    4      Sc   21  --   7.11039336E+01  1.90794197E+01 -2.90981557E-05  9.09592776E+00
  7    7    5      Br   35  --   2.88357187E+02  3.47813271E+01  6.44550771E-01  7.79027753E+00
  8    8    6      Br   35  --   2.48293676E+02  3.40857320E+01 -1.05213662E-01  7.60756936E+00
  9    9    6      Br   35  --   2.48293676E+02  3.40857320E+01 -1.05213662E-01  7.60756936E+00
  10   10   7      Br   35  --   2.57369817E+02  3.41722398E+01  8.07549996E-01  7.65590299E+00
  11   11   8      Br   35  --   2.62502107E+02  3.75526662E+01 -1.78479961E-01  7.67177122E+00
  12   12   9      Br   35  --   2.78680322E+02  3.46708394E+01  9.39115026E-01  7.79434777E+00
  13   13   10     Br   35  --   2.67880054E+02  4.21163444E+01 -2.13673605E+00  7.72559739E+00
  14   14   11     Br   35  --   2.45024590E+02  4.00605439E+01 -2.68490200E-01  7.70382955E+00
  15   15   12     Br   35  --   2.79204793E+02  4.10918543E+01  3.35974273E+00  7.77445593E+00
  16   16   13     Br   35  --   2.65570360E+02  3.41549245E+01  9.67847317E-01  7.61065270E+00
  17   17   13     Br   35  --   2.65570360E+02  3.41549245E+01  9.67847317E-01  7.61065270E+00
  18   18   12     Br   35  --   2.79204793E+02  4.10918543E+01  3.35974273E+00  7.77445593E+00
  19   19   11     Br   35  --   2.45024590E+02  4.00605439E+01 -2.68490197E-01  7.70382955E+00
  20   20   9      Br   35  --   2.78680322E+02  3.46708394E+01  9.39115024E-01  7.79434777E+00
  21   21   5      Br   35  --   2.88357187E+02  3.47813271E+01  6.44550772E-01  7.79027753E+00
  22   22   8      Br   35  --   2.62502107E+02  3.75526662E+01 -1.78479962E-01  7.67177122E+00
  23   23   7      Br   35  --   2.57369817E+02  3.41722398E+01  8.07550000E-01  7.65590299E+00
  24   24   10     Br   35  --   2.67880054E+02  4.21163444E+01 -2.13673606E+00  7.72559739E+00
  25   25   14     Pb   82  --   1.75493548E+02  8.08010434E+01 -1.60619422E-01  1.47808028E+01
  26   26   14     Pb   82  --   1.75493548E+02  8.08010434E+01 -1.60619422E-01  1.47808028E+01
------------------------------------------------------------------------------------------------
  Sum                            5.40992174E+03  8.90347108E+02 -1.27546307E-11  1.92000002E+02
```

critic2 took 10.0 s, reading the grids included, with 16 threads (AMD EPYC).

Then they were found with those settings in the hybrid HSE06.

```
       N       E                     dE             d eps       ncg     rms          rms(c)
DAV:   1    -0.123858954768E+03   -0.12386E+03   -0.75129E+00  1616   0.245E+01    0.732E+00
DAV:   2    -0.123815482276E+03    0.43472E-01   -0.28811E-01  1592   0.341E+00    0.706E+00
DAV:   3    -0.123760229974E+03    0.55252E-01   -0.85597E-02  1688   0.235E+00    0.577E+00
DAV:   4    -0.123742453801E+03    0.17776E-01   -0.30985E-02  1492   0.139E+00    0.459E+00
DAV:   5    -0.123736337535E+03    0.61163E-02   -0.98361E-03  1044   0.786E-01    0.353E+00
DAV:   6    -0.123734155184E+03    0.21824E-02   -0.55095E-03  1128   0.476E-01    0.266E+00
DAV:   7    -0.123733362749E+03    0.79244E-03   -0.15704E-03   760   0.302E-01    0.199E+00
DAV:   8    -0.123733050140E+03    0.31261E-03   -0.80954E-04   604   0.240E-01    0.149E+00
DAV:   9    -0.123732918146E+03    0.13199E-03   -0.40437E-04   552   0.205E-01    0.112E+00
DAV:  10    -0.123732874041E+03    0.44105E-04   -0.33770E-04   552   0.182E-01    0.834E-01
DAV:  11    -0.123732869004E+03    0.50369E-05   -0.24689E-04   548   0.167E-01    0.622E-01
DAV:  12    -0.123732874114E+03   -0.51102E-05   -0.18375E-04   528   0.163E-01    0.463E-01
DAV:  13    -0.123732884568E+03   -0.10454E-04   -0.14500E-04   528   0.134E-01    0.343E-01
DAV:  14    -0.123732895156E+03   -0.10588E-04   -0.10698E-04   528   0.133E-01
   1 F= -.12373290E+03 E0= -.12373290E+03  d E =-.330511E-43
```

```
* Integrated atomic properties
# Integrable properties 1 to 4
# Id   cp   ncp   Name  Z   mult     Volume            Pop             Lap          electrons
  1    1    1      Li   3   --   2.86519786E+01  2.10107529E+00 -5.06974992E-02  2.09424976E+00
  2    2    2      Li   3   --   2.82835902E+01  2.10013835E+00 -5.71204595E-02  2.09340525E+00
  3    3    3      Al   13  --   3.83431361E+01  1.05374631E+01 -3.82501300E+00  7.25863252E-01
  4    4    3      Al   13  --   3.83431185E+01  1.05374628E+01 -3.82501243E+00  7.25862800E-01
  5    5    4      Sc   21  --   7.05723782E+01  1.90320198E+01  1.72968867E-02  9.04887113E+00
  6    6    4      Sc   21  --   7.05723631E+01  1.90320195E+01  1.72975939E-02  9.04887085E+00
  7    7    5      Br   35  --   2.88048931E+02  3.47739450E+01  5.95782385E-01  7.78246674E+00
  8    8    6      Br   35  --   2.48882432E+02  3.41033095E+01 -1.17415241E-01  7.62520957E+00
  9    9    6      Br   35  --   2.48882437E+02  3.41033095E+01 -1.17415340E-01  7.62520977E+00
  10   10   7      Br   35  --   2.57757443E+02  3.41835569E+01  7.41488918E-01  7.66727659E+00
  11   11   8      Br   35  --   2.63008587E+02  3.75640385E+01 -1.70556582E-02  7.68326431E+00
  12   12   9      Br   35  --   2.78489787E+02  3.46648627E+01  1.00342769E+00  7.78814395E+00
  13   13   10     Br   35  --   2.67982440E+02  4.21159103E+01 -2.27150908E+00  7.72521581E+00
  14   14   11     Br   35  --   2.44916391E+02  4.00699895E+01 -2.31726586E-01  7.71329225E+00
  15   15   12     Br   35  --   2.79252423E+02  4.10894871E+01  3.44760826E+00  7.77177066E+00
  16   16   13     Br   35  --   2.66258856E+02  3.41716105E+01  9.83342220E-01  7.62746274E+00
  17   17   13     Br   35  --   2.66258892E+02  3.41716107E+01  9.83357557E-01  7.62746315E+00
  18   18   12     Br   35  --   2.79252390E+02  4.10894878E+01  3.44763914E+00  7.77177092E+00
  19   19   11     Br   35  --   2.44916390E+02  4.00699894E+01 -2.31733339E-01  7.71329226E+00
  20   20   9      Br   35  --   2.78489783E+02  3.46648625E+01  1.00342659E+00  7.78814386E+00
  21   21   5      Br   35  --   2.88048871E+02  3.47739448E+01  5.95787199E-01  7.78246677E+00
  22   22   8      Br   35  --   2.63008589E+02  3.75640388E+01 -1.70544263E-02  7.68326433E+00
  23   23   7      Br   35  --   2.57757457E+02  3.41835572E+01  7.41489489E-01  7.66727671E+00
  24   24   10     Br   35  --   2.67982450E+02  4.21159104E+01 -2.27152504E+00  7.72521567E+00
  25   25   14     Pb   82  --   1.72980310E+02  8.07665952E+01 -2.72332346E-01  1.47473367E+01
  26   26   14     Pb   82  --   1.72980314E+02  8.07665959E+01 -2.72333488E-01  1.47473365E+01
------------------------------------------------------------------------------------------------
  Sum                            5.40992174E+03  8.90346791E+02 -1.59015023E-11  1.92000002E+02
```

The error bar is the root of the sum of the squares of the two changes in each element's mean. It covers the settings and the choice between these two functionals, and not the choice of how to divide space.

| Element | First run (e) | Lighter settings (e) | HSE06 (e) | ± |
| --- | --- | --- | --- | --- |
| Li | +0.914 | +0.913 | +0.906 | 0.007 |
| Sc | +1.903 | +1.904 | +1.951 | 0.047 |
| Al | +2.303 | +2.298 | +2.274 | 0.024 |
| Pb | +1.214 | +1.219 | +1.253 | 0.034 |
| Br | -0.704 | -0.704 | -0.709 | 0.006 |

Hirshfeld's rule divides space otherwise. It shares the density at each point among the atoms in proportion to their free, neutral densities, and usually gives smaller charges. Here it was applied to the smooth valence density of the first run.

```
* Integrated atomic properties
# Integrable properties 1 to 4
# Id   cp   ncp   Name  Z   mult     Volume            Pop             Lap          electrons
  1    1    1      Li   3   --   1.31465514E+02  2.91819429E+00  1.76278856E+00  2.88658759E+00
  2    2    2      Li   3   --   1.19122814E+02  2.92561034E+00  1.78114763E+00  2.89717932E+00
  3    3    3      Al   13  --   1.82772688E+02  1.27704740E+01  2.77749759E+00  2.72957618E+00
  4    4    3      Al   13  --   1.82772688E+02  1.27704740E+01  2.77749759E+00  2.72957618E+00
  5    5    4      Sc   21  --   1.88879986E+02  2.18159457E+01  2.96120345E+00  1.06704478E+01
  6    6    4      Sc   21  --   1.88879986E+02  2.18159457E+01  2.96120345E+00  1.06704478E+01
  7    7    5      Br   35  --   2.32079076E+02  3.37311181E+01 -1.01093938E+00  7.11871652E+00
  8    8    6      Br   35  --   2.10248122E+02  3.52320516E+01 -8.31324268E-01  7.16571114E+00
  9    9    6      Br   35  --   2.10248122E+02  3.52320516E+01 -8.31324268E-01  7.16571114E+00
  10   10   7      Br   35  --   2.10802504E+02  3.36377296E+01 -1.01964014E+00  7.12857872E+00
  11   11   8      Br   35  --   2.13009609E+02  3.43713760E+01 -1.02926009E+00  7.14111240E+00
  12   12   9      Br   35  --   2.22984871E+02  3.41611637E+01 -1.03989408E+00  7.11535704E+00
  13   13   10     Br   35  --   2.18951435E+02  3.39342031E+01 -9.44536976E-01  7.10638582E+00
  14   14   11     Br   35  --   1.99160752E+02  3.39153417E+01 -1.15677665E+00  7.10974182E+00
  15   15   12     Br   35  --   2.15796321E+02  3.37913942E+01 -1.13409066E+00  7.09728457E+00
  16   16   13     Br   35  --   2.23986182E+02  3.46014779E+01 -8.23088947E-01  7.16885495E+00
  17   17   13     Br   35  --   2.23986182E+02  3.46014779E+01 -8.23088947E-01  7.16885495E+00
  18   18   12     Br   35  --   2.15796321E+02  3.37913942E+01 -1.13409066E+00  7.09728457E+00
  19   19   11     Br   35  --   1.99160752E+02  3.39153417E+01 -1.15677665E+00  7.10974182E+00
  20   20   9      Br   35  --   2.22984871E+02  3.41611637E+01 -1.03989408E+00  7.11535704E+00
  21   21   5      Br   35  --   2.32079076E+02  3.37311181E+01 -1.01093938E+00  7.11871652E+00
  22   22   8      Br   35  --   2.13009609E+02  3.43713760E+01 -1.02926009E+00  7.14111240E+00
  23   23   7      Br   35  --   2.10802504E+02  3.36377296E+01 -1.01964014E+00  7.12857872E+00
  24   24   10     Br   35  --   2.18951435E+02  3.39342031E+01 -9.44536976E-01  7.10638582E+00
  25   25   14     Pb   82  --   2.60995158E+02  7.96822439E+01  1.47888206E+00  1.55563499E+01
  26   26   14     Pb   82  --   2.60995158E+02  7.96822439E+01  1.47888206E+00  1.55563499E+01
------------------------------------------------------------------------------------------------
  Sum                            5.40992174E+03  8.49132844E+02  4.24464019E-10  1.92000001E+02
```

critic2 took 28.8 s, reading the grids included, with 16 threads (AMD EPYC).

| Element | Valence | Mean N | Hirshfeld charge (e) | Bader charge (e) |
| --- | --- | --- | --- | --- |
| Li | 3 | 2.892 | +0.108 | +0.914 |
| Sc | 11 | 10.670 | +0.330 | +1.903 |
| Al | 3 | 2.730 | +0.270 | +2.303 |
| Pb | 16 | 15.556 | +0.444 | +1.214 |
| Br | 7 | 7.128 | -0.128 | -0.704 |

The nominal charges are oxidation states that were assumed with the composition, and not calculated, so they need not be this structure's. Against them the mean Bader charges are Li +0.91 for +1 (91%), Sc +1.90 for +3 (63%), Al +2.30 for +3 (77%), Pb +1.21 for +2 (61%) and Br -0.70 for -1 (70%).

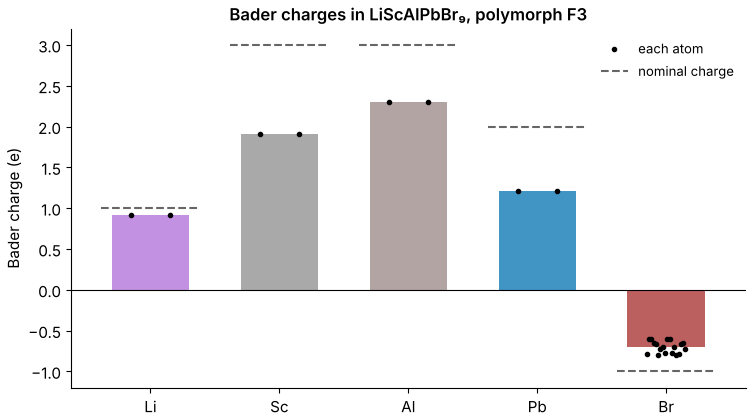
The Bader charge of each atom (dots) and each element's mean (bars), with the assumed nominal charges (dashed).

Neighbours are pairs with no third atom in the sphere that they span, and within 1.2 times either atom's nearest distance, with each distance scaled by the two covalent radii. A contact with under a fifth of the density of the densest one between the same elements is left out, as is one whose line dips twice. Along each pair's straight line the density of all electrons was interpolated, and its least value found. That lies close to the bond critical point of an unbent bond. It is low where closed shells touch, and higher where electrons are shared. Its place divides the distance into two radii.

| Pair | Distance (Å) | In the cell | Least density (e/Å³) | First radius (Å) | Second radius (Å) |
| --- | --- | --- | --- | --- | --- |
| Al–Br1 | 2.290 | 2 | 0.435 | 0.82 | 1.47 |
| Al–Br5 | 2.306 | 2 | 0.422 | 0.83 | 1.48 |
| Al–Br6 | 2.314 | 2 | 0.414 | 0.83 | 1.48 |
| Al–Br8 | 2.329 | 2 | 0.397 | 0.84 | 1.49 |
| Sc–Br2 | 2.561 | 2 | 0.372 | 1.15 | 1.41 |
| Sc–Br9 | 2.577 | 2 | 0.360 | 1.16 | 1.42 |
| Sc–Br4 | 2.696 | 2 | 0.278 | 1.19 | 1.51 |
| Sc–Br3 | 2.701 | 2 | 0.275 | 1.19 | 1.51 |
| Sc–Br7 | 2.710 | 4 | 0.269 | 1.19 | 1.52 |
| Pb–Br3 | 2.940 | 2 | 0.247 | 1.41 | 1.53 |
| Pb–Br9 | 2.982 | 2 | 0.229 | 1.43 | 1.55 |
| Pb–Br4 | 2.985 | 2 | 0.228 | 1.43 | 1.55 |
| Pb–Br2 | 3.000 | 2 | 0.222 | 1.47 | 1.53 |
| Pb–Br6 | 3.113 | 2 | 0.177 | 1.53 | 1.59 |
| Pb–Br8 | 3.256 | 2 | 0.134 | 1.60 | 1.66 |
| Li1–Br5 | 2.675 | 2 | 0.079 | 0.86 | 1.82 |
| Li1–Br1 | 2.740 | 2 | 0.069 | 0.88 | 1.86 |
| Li2–Br4 | 2.745 | 2 | 0.066 | 0.88 | 1.87 |
| Li2–Br3 | 2.788 | 2 | 0.060 | 0.89 | 1.90 |
| Li2–Br7 | 2.798 | 2 | 0.058 | 0.90 | 1.90 |
| Li1–Br8 | 2.955 | 2 | 0.037 | 0.95 | 2.01 |

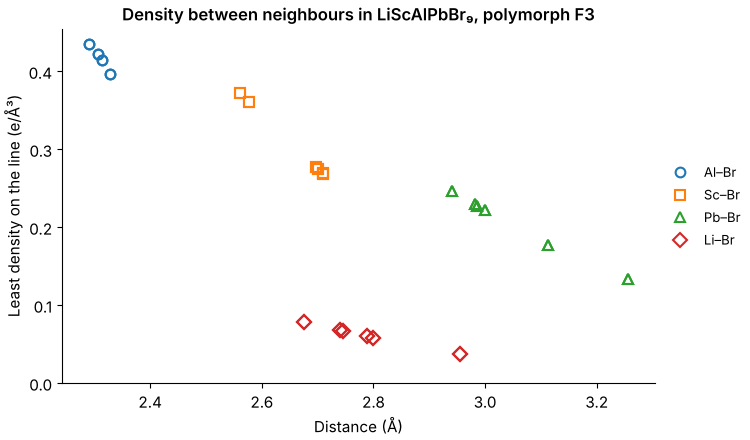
The least electron density on the straight line between each pair of neighbours, against their distance.

This is the density in e/Å³ along the densest contact of each pair of elements, against the share of the way from the first atom to the second.

| Share | Al–Br, 2.29 Å | Sc–Br, 2.56 Å | Pb–Br, 2.94 Å | Li–Br, 2.68 Å |
| --- | --- | --- | --- | --- |
| 0.15 | 12.4 | 7.93 | 19.9 | 1.4 |
| 0.20 | 3.81 | 5.19 | 8.03 | 0.412 |
| 0.25 | 1.25 | 2.73 | 3.11 | 0.143 |
| 0.30 | 0.576 | 1.32 | 1.3 | 0.0825 |
| 0.35 | 0.438 | 0.666 | 0.625 | 0.084 |
| 0.40 | 0.457 | 0.423 | 0.359 | 0.111 |
| 0.45 | 0.53 | 0.372 | 0.261 | 0.159 |
| 0.50 | 0.639 | 0.418 | 0.251 | 0.235 |
| 0.55 | 0.792 | 0.53 | 0.303 | 0.353 |
| 0.60 | 0.994 | 0.714 | 0.417 | 0.532 |
| 0.65 | 1.26 | 0.978 | 0.619 | 0.797 |
| 0.70 | 1.68 | 1.34 | 0.929 | 1.17 |
| 0.75 | 2.84 | 2.01 | 1.4 | 1.78 |
| 0.80 | 7.89 | 4.59 | 2.58 | 3.78 |
| 0.85 | 30.6 | 18.7 | 9.57 | 15.2 |

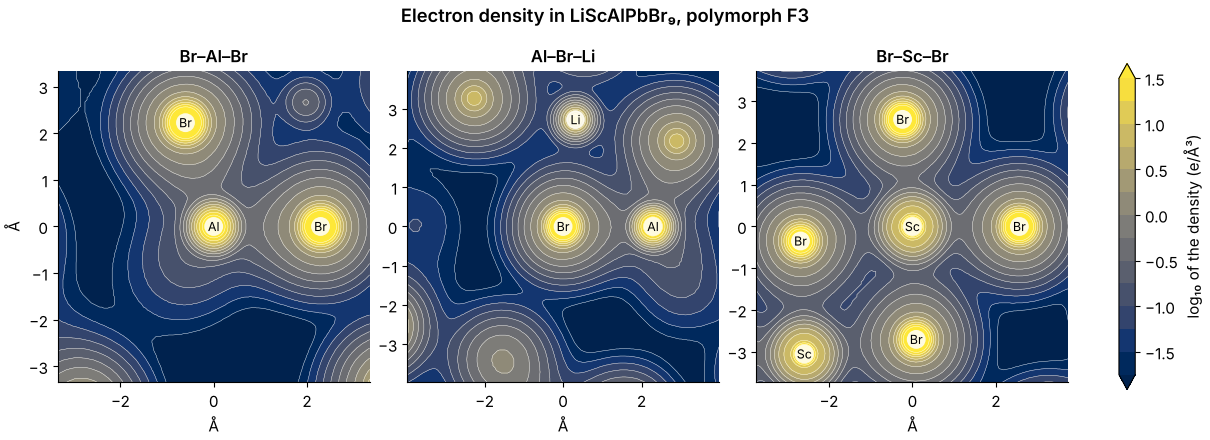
The density of all electrons in planes through Br–Al–Br, Al–Br–Li and Br–Sc–Br, with contours a quarter of a decade apart. Atoms within 0.35 Å of a plane are labelled.

The electron localisation function, ELF, is near 1 where electrons pair, 0.5 in a uniform gas, and near 0 between closed shells. It was found from the smooth valence orbitals on a grid of 40×42×108 points, so it is only qualitative near a nucleus, and means nothing inside the cores. These are its values along the same lines.

| Share | Al–Br | Sc–Br | Pb–Br | Li–Br |
| --- | --- | --- | --- | --- |
| 0.25 | 0.53 | 0.84 | 0.23 | 0.01 |
| 0.30 | 0.72 | 0.65 | 0.36 | 0.01 |
| 0.35 | 0.81 | 0.34 | 0.38 | 0.06 |
| 0.40 | 0.85 | 0.18 | 0.26 | 0.35 |
| 0.45 | 0.86 | 0.26 | 0.20 | 0.70 |
| 0.50 | 0.87 | 0.51 | 0.29 | 0.81 |
| 0.55 | 0.87 | 0.75 | 0.52 | 0.85 |
| 0.60 | 0.86 | 0.85 | 0.73 | 0.88 |
| 0.65 | 0.84 | 0.87 | 0.83 | 0.89 |
| 0.70 | 0.81 | 0.86 | 0.86 | 0.89 |
| 0.75 | 0.75 | 0.83 | 0.86 | 0.87 |

| Pair | Mean ELF where the density is least |
| --- | --- |
| Al–Br | 0.82 |
| Sc–Br | 0.20 |
| Pb–Br | 0.20 |
| Li–Br | 0.01 |

Only the outer shell of Al counts in this ELF, which raises it beside that element even where a bond is ionic. A high value there doesn't show covalent bonding.

Its maxima above 0.6 that lie over 0.45 Å from every nucleus mark bonding pairs, lone pairs, or the closed outer shell of an anion or a cation. One this close to a heavy atom can lie inside its core. In a void with almost no density the function is unreliable. Those over 0.5 Å beyond the nearest atom's covalent radius aren't listed. This is the highest beside each site.

| Nearest site | ELF | Fractional position | Distance (Å) | Next nearest | Its distance (Å) |
| --- | --- | --- | --- | --- | --- |
| Br1 | 0.91 | 0.325 0.905 0.972 | 0.84 | Al | 2.69 |
| Br6 | 0.91 | 0.575 0.881 0.833 | 0.83 | Al | 2.70 |
| Br5 | 0.91 | 0.225 0.405 0.139 | 0.83 | Al | 2.79 |
| Br8 | 0.91 | 0.175 0.143 0.917 | 0.82 | Al | 2.70 |
| Br7 | 0.91 | 0.700 0.619 0.546 | 0.79 | Br2 | 2.98 |
| Br3 | 0.91 | 0.450 0.905 0.574 | 0.78 | Sc | 3.12 |
| Br4 | 0.91 | 0.825 0.214 0.657 | 0.81 | Sc | 3.20 |
| Br9 | 0.91 | 0.925 0.738 0.741 | 0.82 | Br6 | 3.03 |
| Br2 | 0.90 | 0.450 0.548 0.361 | 0.82 | Sc | 3.01 |
| Sc | 0.88 | 0.850 0.476 0.417 | 0.52 | Br7 | 2.19 |
| Al | 0.87 | 0.250 0.786 0.037 | 1.15 | Br1 | 1.15 |

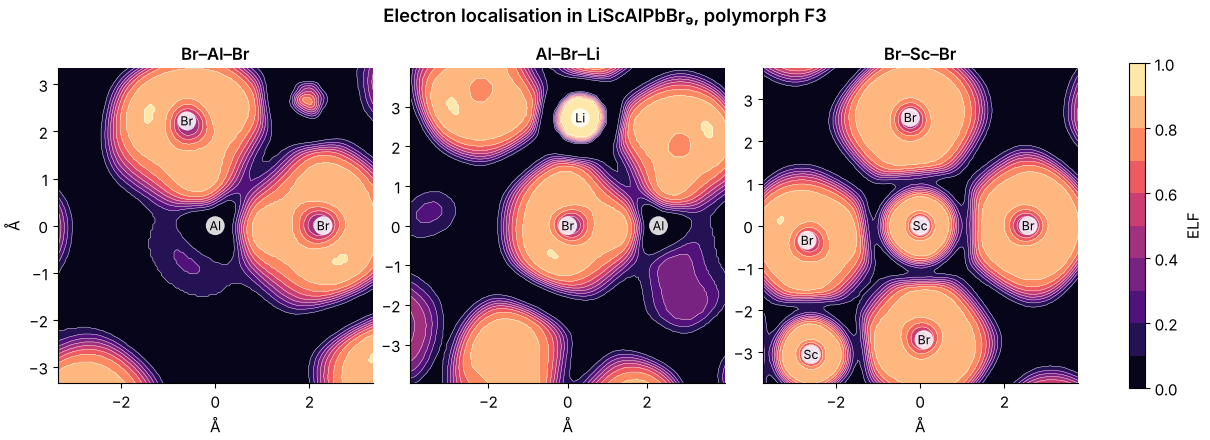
The electron localisation function of the valence electrons in planes through Br–Al–Br, Al–Br–Li and Br–Sc–Br. Atoms within 0.35 Å of a plane are labelled, and values inside their cores mean nothing. Any specks or ragged edges where the density is low are numerical noise.

VASP averages an electron's electrostatic energy in the smooth density over a small sphere round each nucleus. Between atoms of one element, a lower energy tends to bind the core electrons more tightly. It isn't a core level, which also feels exchange and correlation, and the true shape of the atom's own shells inside its sphere. So calculated core levels can split by more or less. These are VASP's values in eV, with the atoms in order of atomic number.

```
 average (electrostatic) potential at core
       1 -45.0880       2 -45.0098       3 -82.8578       4 -82.8578       5-107.6983
       6-107.6983       7 -68.9627       8 -68.7661       9 -68.7661      10 -69.1072
      11 -69.0860      12 -69.1243      13 -69.2175      14 -69.1493      15 -69.3360
      16 -68.8166      17 -68.8166      18 -69.3360      19 -69.1493      20 -69.1243
      21 -68.9627      22 -69.0860      23 -69.1072      24 -69.2175      25 -60.5863
      26 -60.5863
```

| Site | Energy at the core (eV) | Below the element's mean (eV) | Madelung potential of the Bader charges (V) | Of the nominal charges (V) |
| --- | --- | --- | --- | --- |
| Li1 | -45.088 | +0.04 | -6.40 | -7.30 |
| Li2 | -45.010 | -0.04 | -7.30 | -8.95 |
| Sc | -107.698 | 0.00 | -13.59 | -21.20 |
| Al | -82.858 | 0.00 | -16.49 | -21.53 |
| Pb | -60.586 | 0.00 | -8.32 | -13.28 |
| Br1 | -68.963 | -0.10 | +8.39 | +10.45 |
| Br2 | -68.766 | -0.30 | +4.56 | +7.86 |
| Br3 | -69.107 | +0.04 | +5.64 | +8.43 |
| Br4 | -69.086 | +0.02 | +6.16 | +9.12 |
| Br5 | -69.124 | +0.06 | +8.28 | +10.31 |
| Br6 | -69.218 | +0.15 | +6.94 | +9.54 |
| Br7 | -69.149 | +0.09 | +6.93 | +9.96 |
| Br8 | -69.336 | +0.27 | +8.92 | +11.62 |
| Br9 | -68.817 | -0.25 | +4.78 | +8.23 |

The Madelung potentials are Ewald sums over point charges at the other nuclei. A higher one binds electrons more tightly, but it leaves out the atom's own charge and the shapes of its neighbours, so it need not follow small shifts. Their energy, E = ½ Σ qV, is -4.76 eV per atom with the Bader charges and -9.55 with the nominal ones.

## Thermal expansion and heat capacity of polymorph F3

The phonons here are calculated in the learned interatomic potential that was used for the structure search.

A harmonic crystal doesn't expand. A real one does because its frequencies change with strain, so that straining it can lower the phonons' free energy at the cost of some elastic energy. Two routes are taken. The first expands to first order about the static structure, which gives every direction. The second finds the least of the free energy over several volumes, which also gives the bulk modulus against temperature, but it keeps the static shape of the cell at each volume. Neither includes the change of frequency that the phonons' own amplitudes bring.

Polymorph F3's values are those of ordering F3-1 (P-1, 26 atoms) alone. It stands for 100% of the weight at 300 K, which is its own and that of any other orderings that weren't calculated and are assigned to it. It is periodic, so disorder among the sites isn't included.

### Polymorph F3

The ordering (P-1, 26 atoms) was taken from DFT and relaxed again in the learned potential, since phonons need a structure at rest in the forces that are used. Its volume went from 30.833 to 30.445 Å³ per atom, a change of −1.3%, and the furthest that an atom moved within the cell was 0.041 Å. The conventional cell is then a = 6.640, b = 6.981 and c = 17.715 Å, with α = 99.1°, β = 96.3° and γ = 99.6°.

The force constants come from moving each of the 26 atoms of the primitive cell by ±0.02 Å along three axes, in a supercell of 208 atoms whose shortest repeat is 20.0 Å. On a mesh of 12×12×4 wave vectors, which avoids Γ, the frequencies reach 13.24 THz and average 4.04 THz. As interpolated, the lowest is imaginary, at 0.27i THz, and the 0.10% of the modes that are imaginary or under 0.1 THz are left out of every sum.

The softest interpolated modes were calculated again in supercells that hold their wave vectors, which are given in the conventional cell's reciprocal axes.

| q | Atoms in the supercell | Lowest mode as interpolated (THz) | Calculated directly (THz) |
| --- | --- | --- | --- |
| (−8/29, −1/29, −11/29) | 754 | 0.28i | 0.44 |
| (1/2, 0, 1/2) | 52 | 0.11i | 0.50 |
| (1/4, 0, 1/2) | 104 | 0.25i | 0.39 |

The mesh's modes are spread as follows, per atom of the crystal. Each mode is divided among the elements by their shares of its kinetic energy.

| Frequency (THz) | All | Li | Al | Sc | Br | Pb |
| --- | --- | --- | --- | --- | --- | --- |
| 0.00 to 0.44 | 0.0234 | 0.0002 | 0.0006 | 0.0009 | 0.0162 | 0.0054 |
| 0.44 to 0.88 | 0.1966 | 0.0018 | 0.0041 | 0.0035 | 0.1364 | 0.0507 |
| 0.88 to 1.32 | 0.2505 | 0.0023 | 0.0052 | 0.0054 | 0.1931 | 0.0445 |
| 1.32 to 1.77 | 0.2416 | 0.0025 | 0.0040 | 0.0048 | 0.1913 | 0.0389 |
| 1.77 to 2.21 | 0.3205 | 0.0027 | 0.0052 | 0.0126 | 0.2703 | 0.0297 |
| 2.21 to 2.65 | 0.1767 | 0.0041 | 0.0032 | 0.0026 | 0.1515 | 0.0153 |
| 2.65 to 3.09 | 0.2182 | 0.0157 | 0.0036 | 0.0105 | 0.1727 | 0.0157 |
| 3.09 to 3.53 | 0.3248 | 0.0078 | 0.0077 | 0.0090 | 0.2881 | 0.0122 |
| 3.53 to 3.97 | 0.2289 | 0.0090 | 0.0057 | 0.0018 | 0.2073 | 0.0051 |
| 3.97 to 4.41 | 0.2059 | 0.0119 | 0.0019 | 0.0017 | 0.1823 | 0.0081 |
| 4.41 to 4.86 | 0.0027 | 0.0000 | 0.0000 | 0.0000 | 0.0026 | 0.0000 |
| 4.86 to 5.30 | 0.1015 | 0.0175 | 0.0000 | 0.0045 | 0.0790 | 0.0005 |
| 5.30 to 5.74 | 0.0499 | 0.0303 | 0.0000 | 0.0054 | 0.0136 | 0.0006 |
| 5.74 to 6.18 | 0.0386 | 0.0331 | 0.0009 | 0.0004 | 0.0042 | 0.0001 |
| 6.18 to 6.62 | 0.1060 | 0.0174 | 0.0003 | 0.0087 | 0.0792 | 0.0005 |
| 6.62 to 7.06 | 0.0180 | 0.0079 | 0.0000 | 0.0070 | 0.0028 | 0.0003 |
| 7.06 to 7.50 | 0.0263 | 0.0036 | 0.0000 | 0.0174 | 0.0049 | 0.0004 |
| 7.50 to 7.95 | 0.0865 | 0.0085 | 0.0001 | 0.0571 | 0.0198 | 0.0011 |
| 7.95 to 8.39 | 0.0346 | 0.0137 | 0.0002 | 0.0160 | 0.0044 | 0.0004 |
| 8.39 to 8.83 | 0.0479 | 0.0311 | 0.0013 | 0.0113 | 0.0041 | 0.0001 |
| 8.83 to 9.27 | 0.0649 | 0.0053 | 0.0002 | 0.0478 | 0.0114 | 0.0002 |
| 9.27 to 9.71 | 0.0025 | 0.0002 | 0.0000 | 0.0018 | 0.0004 | 0.0000 |
| 11.04 to 11.48 | 0.0032 | 0.0000 | 0.0026 | 0.0000 | 0.0006 | 0.0000 |
| 11.48 to 11.92 | 0.0737 | 0.0004 | 0.0599 | 0.0001 | 0.0132 | 0.0001 |
| 11.92 to 12.36 | 0.0279 | 0.0001 | 0.0226 | 0.0000 | 0.0051 | 0.0000 |
| 12.36 to 12.80 | 0.0482 | 0.0021 | 0.0379 | 0.0001 | 0.0081 | 0.0000 |
| 12.80 to 13.24 | 0.0777 | 0.0016 | 0.0634 | 0.0001 | 0.0126 | 0.0000 |

#### Heat capacity and entropy

With x = hν/kT, a mode adds k·x²eˣ/(eˣ − 1)² to the heat capacity, k[x/(eˣ − 1) − ln(1 − e⁻ˣ)] to the entropy, and hν/2 + kT ln(1 − e⁻ˣ) to the free energy. These are averaged over the mesh, and given per atom. The mean square frequency is 26.54 THz², which corresponds to a Debye temperature of (h/k)·√(5⟨ν²⟩/3) = 319 K.

| T (K) | Free energy (meV) | Energy (meV) | Entropy (k) | Cv (k) | Cv (J/(g K)) |
| --- | --- | --- | --- | --- | --- |
| 0 | 25.09 | 25.09 | 0.0000 | 0.0000 | 0.0000 |
| 30 | 24.58 | 26.01 | 0.5534 | 0.8788 | 0.0945 |
| 40 | 23.98 | 26.91 | 0.8513 | 1.1985 | 0.1289 |
| 50 | 23.12 | 28.06 | 1.1479 | 1.4606 | 0.1571 |
| 75 | 19.89 | 31.74 | 1.8344 | 1.9174 | 0.2062 |
| 100 | 15.28 | 36.20 | 2.4279 | 2.2017 | 0.2367 |
| 125 | 9.48 | 41.16 | 2.9409 | 2.3919 | 0.2572 |
| 150 | 2.65 | 46.47 | 3.3895 | 2.5252 | 0.2715 |
| 200 | −13.63 | 57.74 | 4.1412 | 2.6923 | 0.2895 |
| 250 | −32.83 | 69.57 | 4.7531 | 2.7870 | 0.2997 |
| 300 | −54.45 | 81.71 | 5.2668 | 2.8447 | 0.3059 |
| 350 | −78.11 | 94.05 | 5.7083 | 2.8820 | 0.3099 |
| 400 | −103.56 | 106.53 | 6.0948 | 2.9073 | 0.3126 |
| 450 | −130.57 | 119.09 | 6.4384 | 2.9252 | 0.3145 |
| 500 | −158.99 | 131.73 | 6.7473 | 2.9383 | 0.3159 |
| 600 | −219.52 | 157.13 | 7.2847 | 2.9557 | 0.3178 |
| 700 | −284.31 | 182.65 | 7.7411 | 2.9664 | 0.3190 |
| 800 | −352.76 | 208.24 | 8.1377 | 2.9734 | 0.3197 |
| 900 | −424.43 | 233.89 | 8.4883 | 2.9783 | 0.3202 |
| 1000 | −498.95 | 259.57 | 8.8022 | 2.9818 | 0.3206 |

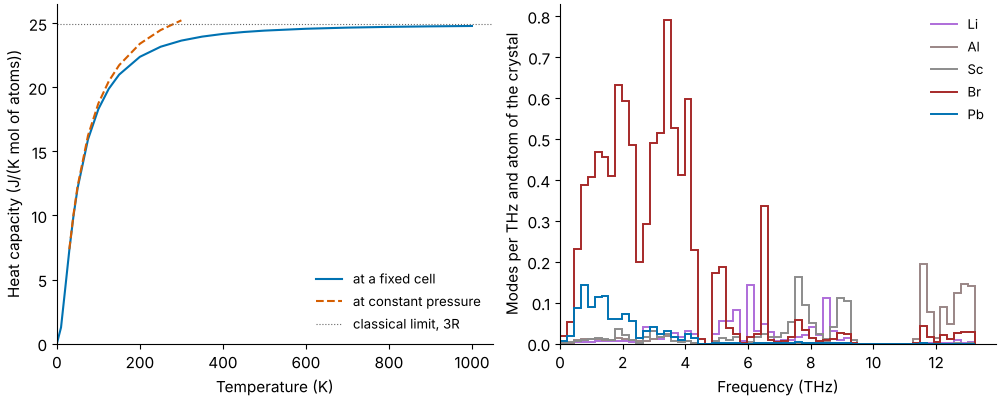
The lattice's heat capacity in F3 (left), and the density of the phonons from which it comes, divided among the elements by their shares of each mode's kinetic energy (right). The curve at constant pressure ends before the strain from warming passes 1.7% in the mean or 3% in one direction.

#### Stiffness

The cell was strained by ±0.6% in each of the six Voigt directions, with shears as engineering strains, and its atoms were relaxed each time. x, y and z are the Cartesian axes in which the conventional cell's unit vectors are a = (1.000, 0.000, 0.000), b = (−0.167, 0.986, 0.000), c = (−0.109, −0.179, 0.978). Stresses are in GPa, and positive in tension.

| Strain | xx | yy | zz | yz | xz | xy | Energy (meV/atom) | Largest shift (Å) |
| --- | --- | --- | --- | --- | --- | --- | --- | --- |
| +xx | 0.122 | 0.056 | 0.049 | −0.004 | −0.009 | −0.014 | 0.074 | 0.024 |
| −xx | −0.133 | −0.060 | −0.052 | 0.004 | 0.009 | 0.014 | 0.077 | 0.024 |
| +yy | 0.057 | 0.180 | 0.060 | 0.002 | −0.004 | −0.016 | 0.106 | 0.014 |
| −yy | −0.060 | −0.188 | −0.066 | −0.002 | 0.004 | 0.016 | 0.109 | 0.015 |
| +zz | 0.049 | 0.061 | 0.093 | 0.001 | 0.008 | −0.010 | 0.056 | 0.029 |
| −zz | −0.053 | −0.065 | −0.101 | 0.000 | −0.010 | 0.009 | 0.060 | 0.028 |
| +yz | −0.004 | 0.001 | −0.001 | 0.032 | −0.006 | 0.003 | 0.022 | 0.019 |
| −yz | 0.004 | −0.002 | −0.001 | −0.035 | 0.007 | −0.004 | 0.023 | 0.018 |
| +xz | −0.009 | −0.005 | 0.008 | −0.006 | 0.041 | 0.004 | 0.026 | 0.011 |
| −xz | 0.008 | 0.003 | −0.010 | 0.007 | −0.040 | −0.004 | 0.026 | 0.011 |
| +xy | −0.015 | −0.016 | −0.010 | 0.004 | 0.004 | 0.037 | 0.024 | 0.015 |
| −xy | 0.013 | 0.016 | 0.009 | −0.004 | −0.004 | −0.038 | 0.024 | 0.015 |

Each column of the stiffness is the difference between two such stresses over 0.012. So C₁₁ = (0.122 − (−0.133))/0.012 = 21.2 GPa. Making the matrix symmetric and giving it the relaxed structure's symmetry changes no entry by more than 0.1 GPa.

| C (GPa) | xx | yy | zz | yz | xz | xy |
| --- | --- | --- | --- | --- | --- | --- |
| xx | 21.2 | 9.7 | 8.5 | −0.7 | −1.5 | −2.4 |
| yy | 9.7 | 30.7 | 10.5 | 0.3 | −0.7 | −2.7 |
| zz | 8.5 | 10.5 | 16.2 | 0.1 | 1.5 | −1.5 |
| yz | −0.7 | 0.3 | 0.1 | 5.6 | −1.1 | 0.6 |
| xz | −1.5 | −0.7 | 1.5 | −1.1 | 6.8 | 0.7 |
| xy | −2.4 | −2.7 | −1.5 | 0.6 | 0.7 | 6.2 |

Its least eigenvalue is 4.2 GPa, so it resists every strain. Its inverse is the compliance S, and one over the sum of S's upper left nine entries is the static bulk modulus under even pressure, 12.2 GPa.

#### Grüneisen parameters

The force constants were calculated again in each of the twelve strained cells. A mode with eigenvector e and angular frequency ω then has γᵢ = −⟨e|∂D/∂εᵢ|e⟩/(2ω²) = −∂ln ω/∂εᵢ, where D is the dynamical matrix, and its volume parameter is the mean of γ along x, y and z. The optical modes at Γ are these. Modes within 0.005 THz share their mean. No separate long-range electric term is added to the phonons, so the splitting of longitudinal from transverse optical modes is missing at Γ and rough near it.

| Mode | THz | Mostly | γ xx | γ yy | γ zz | γ volume |
| --- | --- | --- | --- | --- | --- | --- |
| 4 | 0.47 | Br 79% | 0.87 | 2.72 | 9.70 | 4.43 |
| 5 | 0.60 | Br 63% | 5.20 | 0.07 | 3.19 | 2.82 |
| 6 | 0.65 | Br 71% | 0.59 | 0.44 | 7.22 | 2.75 |
| 7 | 0.72 | Br 69% | 2.37 | 2.74 | 2.41 | 2.51 |
| 8 | 0.78 | Br 90% | 2.86 | 1.09 | 3.46 | 2.47 |
| 9 | 0.82 | Br 86% | 3.31 | 0.84 | 2.51 | 2.22 |
| 10 | 1.03 | Br 80% | 2.34 | 1.06 | 3.04 | 2.15 |
| 11 | 1.03 | Br 90% | 3.51 | 0.10 | 1.68 | 1.76 |
| 12 | 1.19 | Br 77% | 2.63 | 1.23 | 1.85 | 1.90 |
| 13 | 1.27 | Br 52% | 4.92 | 2.65 | 4.09 | 3.89 |
| 14 | 1.33 | Br 65% | 1.76 | 0.93 | 2.02 | 1.57 |
| 15 | 1.55 | Br 83% | 2.93 | 1.19 | 2.81 | 2.31 |
| 16 | 1.56 | Br 78% | 2.01 | 1.28 | 1.70 | 1.66 |
| 17 | 1.64 | Br 88% | 1.89 | 1.75 | 2.93 | 2.19 |
| 18 | 1.70 | Br 85% | 2.33 | 1.12 | 2.22 | 1.89 |
| 19 | 1.79 | Br 87% | 1.65 | 1.66 | 1.33 | 1.55 |
| 20 | 1.86 | Br 76% | 1.08 | 0.91 | 1.51 | 1.17 |
| 21 | 1.88 | Br 76% | 1.11 | 1.44 | 1.17 | 1.24 |
| 22 | 1.96 | Br 91% | 1.16 | 3.03 | 0.69 | 1.63 |
| 23 | 2.00 | Br 66% | 0.86 | 1.69 | 0.51 | 1.02 |
| 24 | 2.02 | Br 71% | 0.98 | 2.14 | 0.67 | 1.26 |
| 25 | 2.10 | Br 85% | 1.19 | 3.02 | 2.18 | 2.13 |
| 26 | 2.13 | Br 76% | 2.74 | 2.22 | 3.66 | 2.87 |
| 27 | 2.17 | Br 96% | 0.41 | 0.96 | 0.64 | 0.67 |
| 28 | 2.22 | Br 94% | 1.10 | 1.70 | 1.75 | 1.52 |
| 29 | 2.28 | Br 89% | 1.31 | 1.65 | 0.59 | 1.18 |
| 30 | 2.34 | Br 83% | 1.26 | 1.57 | 1.59 | 1.47 |
| 31 | 2.39 | Br 83% | 0.94 | 1.47 | 0.75 | 1.06 |
| 32 | 2.81 | Br 82% | 0.73 | 1.16 | 0.78 | 0.89 |
| 33 | 2.88 | Br 61% | 2.83 | 1.78 | 1.62 | 2.07 |
| 34 | 2.92 | Br 86% | 0.39 | 1.34 | 0.22 | 0.65 |
| 35 | 2.93 | Br 86% | 1.34 | 1.22 | 0.63 | 1.06 |
| 36 | 3.01 | Br 91% | 0.85 | 0.61 | 1.04 | 0.83 |
| 37 | 3.07 | Br 81% | 1.95 | 1.34 | 2.36 | 1.88 |
| 38 | 3.11 | Br 84% | 0.98 | 1.91 | 1.07 | 1.32 |
| 39 | 3.20 | Br 90% | 0.87 | 1.26 | 0.11 | 0.74 |
| 40 | 3.25 | Br 87% | 0.57 | 0.66 | 0.34 | 0.52 |
| 41 | 3.29 | Br 90% | 0.74 | 0.91 | 0.40 | 0.68 |
| 42 | 3.31 | Br 89% | 0.40 | 1.45 | 0.32 | 0.72 |
| 43 | 3.34 | Br 87% | 0.65 | 0.49 | 0.35 | 0.50 |
| 44 | 3.42 | Br 86% | 0.96 | 0.86 | 0.84 | 0.89 |
| 45 | 3.49 | Br 92% | 0.59 | 0.24 | 0.30 | 0.38 |
| 46 | 3.53 | Br 91% | 0.75 | 0.73 | 0.75 | 0.74 |
| 47 | 3.57 | Br 96% | 0.46 | 0.75 | 0.36 | 0.53 |
| 48 | 3.59 | Br 86% | 1.08 | 1.04 | 1.03 | 1.05 |
| 49 | 3.74 | Br 93% | 0.39 | 0.92 | 0.71 | 0.67 |
| 50 | 3.82 | Br 93% | 0.57 | 2.00 | 0.21 | 0.93 |
| 51 | 3.95 | Br 73% | 1.20 | 3.22 | 1.39 | 1.94 |
| 52 | 3.97 | Br 94% | 0.51 | 0.86 | 0.50 | 0.62 |
| 53 | 4.02 | Br 82% | 1.21 | 2.03 | 1.10 | 1.45 |
| 54 | 4.04 | Br 99% | 0.43 | 0.69 | 0.41 | 0.51 |
| 55 | 4.10 | Br 97% | 0.49 | 0.93 | 0.45 | 0.62 |
| 56 | 4.13 | Br 87% | 0.83 | 0.93 | 0.57 | 0.78 |
| 57 | 4.33 | Br 85% | 0.39 | 0.28 | 0.20 | 0.29 |
| 58 | 5.01 | Li 46% | 1.01 | 1.99 | 0.31 | 1.11 |
| 59 | 5.04 | Br 98% | 0.46 | 0.44 | 0.34 | 0.42 |
| 60 | 5.19 | Br 80% | 0.48 | 1.03 | 0.52 | 0.67 |
| 61 | 5.54 | Li 68% | 1.12 | 5.37 | 1.37 | 2.62 |
| 62 | 6.02 | Li 90% | 3.69 | −0.11 | 1.01 | 1.53 |
| 63 | 6.42 | Br 97% | 0.29 | 0.29 | 0.31 | 0.29 |
| 64 | 6.45 | Br 100% | 0.32 | 0.32 | 0.32 | 0.32 |
| 65 | 6.78 | Li 63% | 0.32 | 1.23 | −0.01 | 0.51 |
| 66 | 6.80 | Sc 79% | −0.15 | 1.56 | −0.21 | 0.40 |
| 67 | 7.61 | Sc 70% | 0.31 | 0.11 | 0.67 | 0.36 |
| 68 | 7.65 | Sc 53% | 0.03 | 1.31 | 0.03 | 0.46 |
| 69 | 8.10 | Li 50% | 0.30 | 0.74 | 0.48 | 0.50 |
| 70 | 8.72 | Sc 57% | 0.25 | 0.32 | 0.58 | 0.38 |
| 71 | 8.84 | Li 49% | 0.20 | 0.60 | 0.48 | 0.43 |
| 72 | 8.91 | Sc 80% | 0.50 | 0.15 | 0.24 | 0.30 |
| 73 | 11.45 | Al 82% | 0.18 | 0.02 | 0.33 | 0.17 |
| 74 | 11.51 | Al 81% | 0.19 | 0.08 | 0.37 | 0.21 |
| 75 | 12.15 | Al 82% | 0.32 | 0.22 | 0.02 | 0.19 |
| 76 | 12.53 | Al 77% | 0.25 | 0.21 | 0.04 | 0.16 |
| 77 | 12.84 | Al 83% | 0.10 | 0.28 | 0.17 | 0.19 |
| 78 | 13.25 | Al 79% | 0.25 | 0.18 | 0.33 | 0.25 |

Over the whole mesh, with the branches numbered by frequency at each wave vector:

| Branch | Range (THz) | Mean γ | Its standard deviation | Heat capacity at 300 K (k) | Mostly |
| --- | --- | --- | --- | --- | --- |
| 1 | 0.27i to 0.71 | 5.88 | 9.09 | 0.923 | Br 67% |
| 2 | 0.09 to 0.75 | 3.80 | 2.40 | 0.996 | Br 70% |
| 3 | 0.20 to 0.84 | 3.20 | 1.30 | 0.999 | Br 68% |
| 4 | 0.41 to 0.87 | 2.91 | 0.95 | 0.999 | Br 68% |
| 5 | 0.46 to 0.95 | 2.81 | 0.83 | 0.999 | Br 71% |
| 6 | 0.64 to 1.08 | 2.51 | 0.73 | 0.998 | Br 73% |
| 7 | 0.71 to 1.13 | 2.42 | 0.64 | 0.998 | Br 75% |
| 8 | 0.77 to 1.18 | 2.65 | 0.67 | 0.998 | Br 80% |
| 9 | 0.83 to 1.23 | 2.70 | 0.70 | 0.998 | Br 80% |
| 10 | 0.96 to 1.27 | 2.27 | 0.54 | 0.997 | Br 77% |
| 11 | 1.01 to 1.32 | 2.30 | 0.49 | 0.997 | Br 77% |
| 12 | 1.11 to 1.36 | 2.26 | 0.58 | 0.997 | Br 75% |
| 13 | 1.23 to 1.41 | 2.24 | 0.57 | 0.996 | Br 76% |
| 14 | 1.32 to 1.46 | 2.20 | 0.53 | 0.996 | Br 75% |
| 15 | 1.37 to 1.54 | 2.11 | 0.51 | 0.996 | Br 78% |
| 16 | 1.43 to 1.62 | 1.95 | 0.45 | 0.995 | Br 78% |
| 17 | 1.53 to 1.70 | 2.18 | 0.56 | 0.994 | Br 82% |
| 18 | 1.58 to 1.79 | 1.84 | 0.37 | 0.994 | Br 81% |
| 19 | 1.65 to 1.85 | 1.77 | 0.48 | 0.993 | Br 87% |
| 20 | 1.69 to 1.88 | 1.94 | 0.65 | 0.993 | Br 87% |
| 21 | 1.78 to 1.94 | 1.67 | 0.71 | 0.993 | Br 85% |
| 22 | 1.86 to 1.98 | 1.27 | 0.48 | 0.992 | Br 84% |
| 23 | 1.92 to 2.02 | 1.34 | 0.28 | 0.992 | Br 81% |
| 24 | 1.97 to 2.08 | 1.37 | 0.23 | 0.991 | Br 84% |
| 25 | 2.03 to 2.14 | 1.43 | 0.38 | 0.991 | Br 85% |
| 26 | 2.06 to 2.19 | 1.36 | 0.38 | 0.990 | Br 84% |
| 27 | 2.13 to 2.26 | 1.39 | 0.28 | 0.990 | Br 86% |
| 28 | 2.18 to 2.29 | 1.28 | 0.25 | 0.989 | Br 85% |
| 29 | 2.22 to 2.33 | 1.27 | 0.22 | 0.989 | Br 88% |
| 30 | 2.23 to 2.41 | 1.09 | 0.22 | 0.988 | Br 85% |
| 31 | 2.37 to 2.57 | 1.29 | 0.25 | 0.987 | Br 88% |
| 32 | 2.50 to 2.84 | 1.57 | 1.09 | 0.985 | Br 77% |
| 33 | 2.62 to 2.89 | 1.82 | 1.12 | 0.984 | Br 72% |
| 34 | 2.69 to 2.93 | 1.24 | 0.57 | 0.983 | Br 79% |
| 35 | 2.82 to 2.97 | 1.20 | 0.52 | 0.982 | Br 80% |
| 36 | 2.92 to 3.03 | 1.01 | 0.42 | 0.981 | Br 80% |
| 37 | 2.99 to 3.10 | 0.92 | 0.26 | 0.980 | Br 83% |
| 38 | 3.06 to 3.15 | 0.83 | 0.30 | 0.980 | Br 86% |
| 39 | 3.10 to 3.24 | 0.77 | 0.18 | 0.979 | Br 88% |
| 40 | 3.19 to 3.33 | 0.72 | 0.17 | 0.978 | Br 90% |
| 41 | 3.25 to 3.37 | 0.80 | 0.18 | 0.977 | Br 89% |
| 42 | 3.29 to 3.41 | 0.84 | 0.18 | 0.976 | Br 88% |
| 43 | 3.33 to 3.44 | 0.83 | 0.22 | 0.976 | Br 88% |
| 44 | 3.39 to 3.48 | 0.63 | 0.13 | 0.975 | Br 89% |
| 45 | 3.43 to 3.51 | 0.71 | 0.13 | 0.975 | Br 90% |
| 46 | 3.49 to 3.59 | 0.76 | 0.16 | 0.974 | Br 90% |
| 47 | 3.51 to 3.61 | 0.82 | 0.17 | 0.973 | Br 90% |
| 48 | 3.58 to 3.71 | 0.81 | 0.22 | 0.972 | Br 89% |
| 49 | 3.67 to 3.75 | 0.70 | 0.07 | 0.971 | Br 91% |
| 50 | 3.80 to 3.92 | 0.69 | 0.18 | 0.969 | Br 94% |
| 51 | 3.86 to 3.98 | 0.67 | 0.20 | 0.968 | Br 92% |
| 52 | 3.89 to 3.99 | 0.98 | 0.26 | 0.967 | Br 89% |
| 53 | 3.97 to 4.07 | 0.89 | 0.27 | 0.966 | Br 88% |
| 54 | 4.03 to 4.13 | 0.65 | 0.19 | 0.965 | Br 93% |
| 55 | 4.06 to 4.17 | 0.59 | 0.16 | 0.964 | Br 92% |
| 56 | 4.11 to 4.30 | 0.88 | 0.27 | 0.963 | Br 84% |
| 57 | 4.24 to 4.43 | 0.84 | 0.44 | 0.961 | Br 86% |
| 58 | 4.93 to 5.03 | 0.63 | 0.11 | 0.949 | Br 87% |
| 59 | 5.04 to 5.21 | 0.53 | 0.13 | 0.946 | Br 81% |
| 60 | 5.20 to 5.35 | 1.27 | 0.36 | 0.943 | Br 55% |
| 61 | 5.42 to 5.79 | 2.01 | 0.41 | 0.936 | Li 67% |
| 62 | 6.02 to 6.20 | 1.43 | 0.08 | 0.924 | Li 87% |
| 63 | 6.27 to 6.45 | 0.47 | 0.22 | 0.917 | Br 69% |
| 64 | 6.41 to 6.46 | 0.31 | 0.04 | 0.916 | Br 95% |
| 65 | 6.43 to 6.70 | 0.60 | 0.23 | 0.914 | Br 46% |
| 66 | 6.91 to 7.59 | 0.38 | 0.03 | 0.894 | Sc 65% |
| 67 | 7.51 to 7.73 | 0.39 | 0.02 | 0.885 | Sc 69% |
| 68 | 7.65 to 7.87 | 0.40 | 0.05 | 0.881 | Sc 63% |
| 69 | 7.85 to 8.37 | 0.40 | 0.06 | 0.871 | Sc 47% |
| 70 | 8.40 to 8.76 | 0.59 | 0.07 | 0.858 | Li 78% |
| 71 | 8.69 to 9.12 | 0.31 | 0.05 | 0.847 | Sc 74% |
| 72 | 8.92 to 9.33 | 0.36 | 0.04 | 0.839 | Sc 72% |
| 73 | 11.45 to 11.73 | 0.18 | 0.01 | 0.757 | Al 81% |
| 74 | 11.50 to 11.88 | 0.21 | 0.01 | 0.753 | Al 81% |
| 75 | 12.12 to 12.44 | 0.20 | 0.02 | 0.732 | Al 81% |
| 76 | 12.53 to 12.81 | 0.17 | 0.01 | 0.717 | Al 78% |
| 77 | 12.83 to 13.00 | 0.21 | 0.02 | 0.709 | Al 82% |
| 78 | 13.04 to 13.24 | 0.20 | 0.02 | 0.700 | Al 81% |

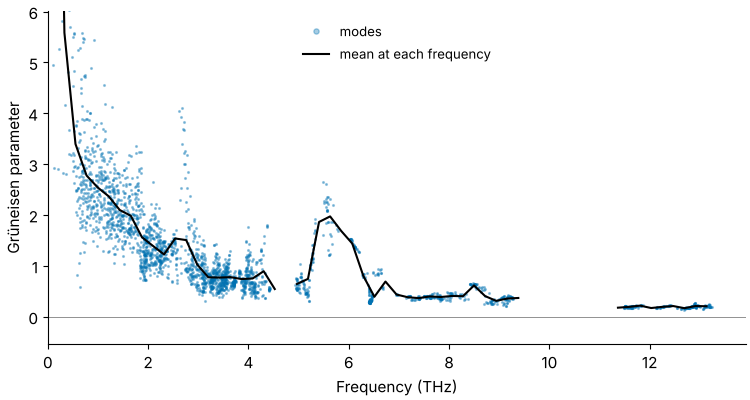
The volume Grüneisen parameters of 2,500 modes of F3 picked at random from the mesh, of which 19 lie outside the plot. A positive one softens as the crystal swells. Modes with a negative one hold 0.0% of the heat capacity at 300 K.

#### Expansion to first order

Warming at a fixed cell builds up a thermal pressure, positive in compression, whose slope with temperature is Σ c·γᵢ/V over the modes, where c is a mode's heat capacity. Letting the cell yield turns that into α = S·Σ c·γ/V. At 300 K, Cv = 2.8447 k per atom and V = 30.445 Å³ per atom, so Cv/V = 1.2900 MPa/K.

| Direction | γ, weighted by heat capacity | Thermal pressure's slope (MPa/K) | α (10⁻⁶/K) |
| --- | --- | --- | --- |
| xx | 1.399 | 1.804 | 62.22 |
| yy | 1.278 | 1.649 | 17.00 |
| zz | 1.341 | 1.730 | 65.47 |
| yz | 0.236 | 0.304 | 60.32 |
| xz | 0.162 | 0.209 | 35.63 |
| xy | 0.106 | 0.136 | 59.21 |

The first three add up to a volume coefficient of 144.7×10⁻⁶/K, and the shears are engineering strains. The tensor's principal values are −3.9, 46.0, 102.6×10⁻⁶/K. Zero-point motion alone swells the static cell by 0.74% in volume. The heat capacity at constant pressure adds T·V·α·C·α, which is 0.1902 k per atom at 300 K.

| T (K) | γ = αBV/Cv | α along a (10⁻⁶/K) | along b | along c | α volume | Volume over the static one (%) | Cp (J/(K mol of atoms)) |
| --- | --- | --- | --- | --- | --- | --- | --- |
| 30 | 2.511 | 38.70 | −10.02 | 34.84 | 81.86 | 0.871 | 7.366 |
| 40 | 2.182 | 44.85 | −7.43 | 39.27 | 97.00 | 0.960 | 10.070 |
| 50 | 1.986 | 49.04 | −4.87 | 41.96 | 107.60 | 1.063 | 12.302 |
| 75 | 1.732 | 54.97 | 0.02 | 45.44 | 123.22 | 1.354 | 16.242 |
| 100 | 1.607 | 57.82 | 3.03 | 47.19 | 131.22 | 1.673 | 18.751 |
| 125 | 1.531 | 59.38 | 4.88 | 48.27 | 135.84 | 2.007 | 20.478 |
| 150 | 1.481 | 60.33 | 6.07 | 49.00 | 138.74 | 2.351 | 21.731 |
| 200 | 1.422 | 61.38 | 7.42 | 49.88 | 142.01 | 3.054 | 23.406 |
| 250 | 1.390 | 61.91 | 8.11 | 50.37 | 143.71 | 3.768 | 24.475 |
| 300 | 1.371 | 62.22 | 8.51 | 50.66 | 144.69 | 4.490 | 25.233 |

Under 30 K the mesh is too coarse for the few modes that count. By 350 K the strain from warming has passed 1.7% in the mean or 3% in one direction, and a theory of first order gives no value.

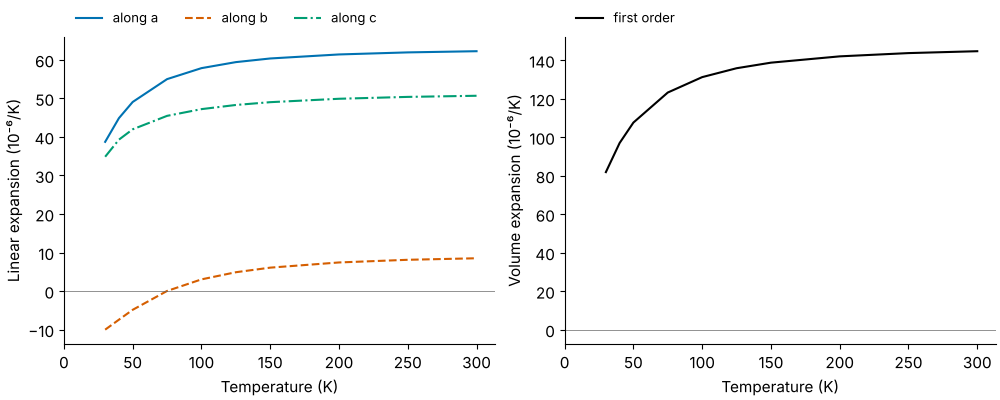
The coefficients of thermal expansion of F3, along the conventional cell's axes to first order (left) and of its volume (right). The first-order curves end before the strain from warming passes 1.7% in the mean or 3% in one direction.

#### The quasi-harmonic approximation over volume

At each of these volumes the cell's shape and the atoms were relaxed in the static potential, and the phonons were calculated again. Energies are in meV per atom, the static one being measured from the static minimum.

| Change (%) | Volume (Å³/atom) | Static energy | Static pressure (GPa) | Lowest mode (THz) | Mean (THz) | Phonons' free energy at 0 K | 300 K | 600 K | 900 K | In the fit |
| --- | --- | --- | --- | --- | --- | --- | --- | --- | --- | --- |
| −3.5 | 29.380 | 1.63 | 0.522 | 0.11i | 4.149 | 25.74 | −51.18 | −213.15 | −414.96 | no |
| −2.0 | 29.836 | 0.50 | 0.274 | 0.19i | 4.102 | 25.44 | −52.55 | −215.80 | −418.90 | no |
| −1.0 | 30.141 | 0.12 | 0.130 | 0.24i | 4.072 | 25.26 | −53.50 | −217.67 | −421.69 | no |
| 0.0 | 30.445 | 0.00 | 0.000 | 0.27i | 4.044 | 25.09 | −54.45 | −219.52 | −424.43 | no |
| 1.0 | 30.750 | 0.11 | −0.115 | 0.30i | 4.017 | 24.92 | −55.38 | −221.31 | −427.08 | no |
| 2.0 | 31.054 | 0.43 | −0.214 | 0.33i | 3.992 | 24.77 | −56.16 | −222.74 | −429.13 | no |
| 3.5 | 31.511 | 1.22 | −0.336 | 0.36i | 3.960 | 24.57 | −57.24 | −224.67 | −431.82 | no |
| 5.0 | 31.968 | 2.31 | −0.420 | 0.39i | 3.936 | 24.42 | −58.11 | −226.26 | −434.09 | no |
| 7.0 | 32.576 | 4.01 | −0.482 | 0.40i | 3.921 | 24.33 | −59.34 | −228.85 | −438.09 | no |
| 9.5 | 33.338 | 6.48 | −0.547 | 0.70i | 3.889 | 24.17 | −58.54 | −226.14 | −433.06 | no |

Modes that are imaginary or under 0.1 THz are left out of the sums, and take their entropy with them. So the fit uses the longest run of volumes round the static one in which a real lowest mode keeps a third of its frequency, the share that is left out changes by under 0.05%, the cell relaxed, and the results lie on smooth curves.

Fewer than five volumes remain, or the least free energy lies outside them even at 0 K, so this route gives no value.

#### Error bars

The first-order calculation was repeated with a supercell of 104 atoms, a mesh of 8×8×4 and strains of ±1.0%. Its lowest mode is 0.22i THz. At 300 K the two runs give the following.

| Run | α along a (10⁻⁶/K) | along b | along c | α volume | γ = αBV/Cv | Static B (GPa) | Cp (J/(K mol of atoms)) | Entropy (J/(K mol of atoms)) |
| --- | --- | --- | --- | --- | --- | --- | --- | --- |
| Main | 62.22 | 8.51 | 50.66 | 144.69 | 1.37 | 12.22 | 25.23 | 43.79 |
| Repeated | 69.37 | 8.96 | 49.34 | 152.28 | 1.44 | 12.22 | 25.41 | 43.83 |

The potential was tested against r²SCAN+rVV10 in a cell of 26 atoms of F3, at rest and with every atom moved at random by about 0.06 Å along each axis, one way and then the opposite way. The part of the forces that changes sign is harmonic, and the part that keeps its sign is anharmonic.

| Part | DFT's rms force (eV/Å) | The potential's over DFT's, by least squares | Rms miss |
| --- | --- | --- | --- |
| Harmonic | 0.5166 | 1.02 | 4% |
| Anharmonic | 0.1314 | 1.03 | 4% |

Scaling each set of constants to match DFT gives a further row. The expansion goes as the cubic constants over the square of the harmonic ones, γ as their plain ratio, B as the harmonic ones, and the entropy as −1.5R times their logarithm.

| Value | Source | Arithmetic | Change |
| --- | --- | --- | --- |
| Volume expansion, first order (10⁻⁶/K) | supercell, mesh and strain | 152.28 − 144.69 | 7.59 |
| Volume expansion, first order (10⁻⁶/K) | the potential against DFT | 144.69 × (1.02²/1.03 − 1) | 1.46 |
| Grüneisen parameter, αBV/Cv | supercell, mesh and strain | 1.44 − 1.37 | 0.07 |
| Grüneisen parameter, αBV/Cv | the potential against DFT | 1.37 × (1.02/1.03 − 1) | −0.01 |
| Cp (J/(K mol of atoms)) | supercell, mesh and strain | 25.41 − 25.23 | 0.18 |
| Cp (J/(K mol of atoms)) | the expansion's bar | 2 × 7.73/152.46 × 1.58, which is Cp − Cv; 152.46 is the sum of the principal expansions without their signs | 0.16 |
| Vibrational entropy (J/(K mol of atoms)) | supercell, mesh and strain | 43.83 − 43.79 | 0.04 |
| Vibrational entropy (J/(K mol of atoms)) | the potential against DFT | 1.5R × ln 1.02 | 0.25 |
| Static bulk modulus (GPa) | supercell, mesh and strain | 12.22 − 12.22 | 0.00 |
| Static bulk modulus (GPa) | the potential against DFT | 12.22 × (1/1.02 − 1) | −0.24 |

A value's bar is the root of the sum of the squares of its changes, and at least one in the last place that is printed.

### The polymorph's values

| At 300 K | Value | Error bar | The bar covers |
| --- | --- | --- | --- |
| Volume expansion, first order (10⁻⁶/K) | 144.7 | ±7.7 | supercell, mesh and strain; the potential against DFT |
| Grüneisen parameter, αBV/Cv | 1.37 | ±0.07 | supercell, mesh and strain; the potential against DFT |
| Cp (J/(K mol of atoms)) | 25.23 | ±0.24 | supercell, mesh and strain; the expansion's bar |
| Vibrational entropy (J/(K mol of atoms)) | 43.79 | ±0.25 | supercell, mesh and strain; the potential against DFT |
| Static bulk modulus (GPa) | 12.2 | ±0.2 | supercell, mesh and strain; the potential against DFT |
| Cp (J/(g K)) | 0.326 | ±0.003 | supercell, mesh and strain; the expansion's bar |
| Debye temperature of the hot limit, from the mean square frequency (K) | 319 | not calculated | nothing |

The linear expansion of F3 at 300 K, to first order and in 10⁻⁶/K, is:

| Run | Along a | Along b | Along c | Least principal value | Middle | Greatest |
| --- | --- | --- | --- | --- | --- | --- |
| Main | 62.2 | 8.5 | 50.7 | −3.9 | 46.0 | 102.6 |
| Repeated with other settings | 69.4 | 9.0 | 49.3 | −1.7 | 42.4 | 111.5 |

As a test, six supercells were drawn from the harmonic phonons' own distribution of displacements, with zero-point motion. This is the rms force that the harmonic constants miss in them, as a share of the whole, at the first of 100, 300 and 600 K where it passes 40%. A large share need not shift an element's mean frequency much.

| T (K) | All atoms of F3 | Li | Al | Sc | Br | Pb |
| --- | --- | --- | --- | --- | --- | --- |
| 100 | 20% | 43% | 17% | 16% | 22% | 20% |
| 300 | 48% | 89% | 29% | 28% | 47% | 34% |

No bar covers anharmonicity beyond the quasi-harmonic level or the functional's error. The test against DFT enters only as overall ratios of the forces in a fixed cell, and strains nothing, so the potential's error can be far over these bars, most of all in the bulk modulus. For F3 the route over volume gave too little to compare with, so the expansion's bar lacks the two theories' difference, which may be its largest part. With the force constants interpolated between the supercell's own wave vectors, F3 has imaginary modes down to 0.28i THz, which are left out of any sum that meets them. At q = (−8/29, −1/29, −11/29) in the conventional cell's reciprocal axes, interpolation gives 0.28i THz, and a supercell that holds that wave vector gives 0.44 THz. So that mode is an artefact of the interpolation. In F3 48% of the rms force at 300 K isn't harmonic, so its values at that temperature and above are rough. For Li in F3 43% of the rms force isn't harmonic at 100 K, so that element's motion is rough from there. No separate long-range electric term is added to the phonons, so the splitting of longitudinal from transverse optical modes is missing at Γ and rough near it. Values above room temperature assume that the phase survives.

## Thermal conductivity of the lattice of polymorph F3

The phonons here are calculated in the learned interatomic potential that was used for the structure search.

Phonons carry heat in two ways. Each mode travels as a particle until it is scattered, which gives κ = Σ c·v·v·τ/V from its heat capacity c, group velocity v and lifetime τ. Where branches lie closer together than their widths, heat also passes between them like a wave. That second part, the coherence, comes from the terms of the Green–Kubo formula that join two different branches at one wave vector, each weighted by a Lorentzian of their difference in frequency with the sum of their widths. It is negligible in simple crystals, but its share grows with temperature, and it can dominate in large or soft cells. Both need the modes' widths, and so the cubic part of the energy.

Polymorph F3's values are those of ordering F3-1 (P-1, 26 atoms) alone. It stands for 100% of the weight at 300 K, which is its own and that of any other orderings that weren't calculated and are assigned to it. It is periodic, so disorder among the sites isn't included.

### Polymorph F3

The structure (26 atoms in the primitive cell) is at rest in the potential, and its harmonic constants come from a supercell of 208 atoms.

#### How anharmonic it is

Six supercells were drawn at each temperature from the harmonic phonons' own distribution of displacements, with zero-point motion and without modes under 0.3 THz. The measure is the rms of the force that the harmonic constants miss, over the rms of the whole force. Perturbation theory is taken here to be rough where that passes 0.4.

| T (K) | All atoms | Li | Al | Sc | Br | Pb |
| --- | --- | --- | --- | --- | --- | --- |
| 100 | 0.205 | 0.426 | 0.174 | 0.160 | 0.217 | 0.199 |
| 300 | 0.479 | 0.893 | 0.295 | 0.285 | 0.470 | 0.336 |
| 600 | 0.694 | 0.939 | 0.361 | 0.349 | 0.675 | 0.522 |

#### Third-order force constants

Each atom of the primitive cell was moved by ±0.03 Å along each axis, together with each atom within 6.88 Å of it, in a supercell of 156 atoms. That took 43,992 supercells. From the force F on a third atom, Φ = −[F(+,+) − F(+,−) − F(−,+) + F(−,−)]/(4h²), where h is the step. The constants were kept for the 28,098 ordered sets of three atoms, the first in the primitive cell, that all lie within that range of one another. They should not depend on the order of the three, and averaging over the orders changed them by 0.71%. They should also sum to zero over any one atom, since moving the whole crystal costs nothing. The cut-off breaks that rule slightly, and restoring it changed them by 0.73%.

#### Widths

A mode decays into two others, or merges with one, at a rate given by the golden rule, and its width is that rate over 2π. The sum runs over a mesh of 216 wave vectors, of which 109 are distinct, with tetrahedra for the conservation of energy. Natural isotopes add a width that doesn't depend on temperature. Widths here are full widths in THz, and a lifetime is τ = 1/(2π × width). These are the optical modes at Γ. The rule fails for a mode that is wider than its frequency, and overstates the isotopes' width in a flat branch. No separate long-range electric term is added to the phonons, so the splitting of longitudinal from transverse optical modes is missing at Γ and rough near it.

| Mode | THz | Width at 100 K | 300 K | 600 K | From isotopes | Lifetime at 300 K (ps) |
| --- | --- | --- | --- | --- | --- | --- |
| 4 | 0.47 | 0.0146 | 0.0451 | 0.0906 | 0.0000 | 3.53 |
| 5 | 0.60 | 0.0250 | 0.0797 | 0.1604 | 0.0000 | 2.00 |
| 6 | 0.65 | 0.0320 | 0.1012 | 0.2035 | 0.0000 | 1.57 |
| 7 | 0.72 | 0.0140 | 0.0466 | 0.0945 | 0.0000 | 3.41 |
| 8 | 0.78 | 0.0222 | 0.0699 | 0.1405 | 0.0000 | 2.28 |
| 9 | 0.82 | 0.0235 | 0.0735 | 0.1476 | 0.0001 | 2.16 |
| 10 | 1.03 | 0.0171 | 0.0546 | 0.1098 | 0.0001 | 2.91 |
| 11 | 1.03 | 0.0363 | 0.1125 | 0.2258 | 0.0001 | 1.41 |
| 12 | 1.19 | 0.0525 | 0.1605 | 0.3216 | 0.0001 | 0.991 |
| 13 | 1.27 | 0.1041 | 0.3240 | 0.6506 | 0.0001 | 0.491 |
| 14 | 1.33 | 0.0601 | 0.1909 | 0.3842 | 0.0001 | 0.833 |
| 15 | 1.55 | 0.0431 | 0.1411 | 0.2852 | 0.0001 | 1.13 |
| 16 | 1.56 | 0.0336 | 0.1042 | 0.2094 | 0.0002 | 1.52 |
| 17 | 1.64 | 0.0382 | 0.1194 | 0.2398 | 0.0004 | 1.33 |
| 18 | 1.70 | 0.0345 | 0.1062 | 0.2130 | 0.0002 | 1.50 |
| 19 | 1.79 | 0.0653 | 0.2132 | 0.4306 | 0.0003 | 0.746 |
| 20 | 1.86 | 0.0407 | 0.1304 | 0.2628 | 0.0005 | 1.22 |
| 21 | 1.88 | 0.0551 | 0.1718 | 0.3450 | 0.0003 | 0.925 |
| 22 | 1.96 | 0.0717 | 0.2622 | 0.5358 | 0.0008 | 0.605 |
| 23 | 2.00 | 0.0274 | 0.0886 | 0.1785 | 0.0004 | 1.79 |
| 24 | 2.02 | 0.0492 | 0.1744 | 0.3557 | 0.0007 | 0.909 |
| 25 | 2.10 | 0.1019 | 0.3429 | 0.6960 | 0.0003 | 0.464 |
| 26 | 2.13 | 0.1711 | 0.5283 | 1.0598 | 0.0005 | 0.301 |
| 27 | 2.17 | 0.0697 | 0.2195 | 0.4416 | 0.0007 | 0.723 |
| 28 | 2.22 | 0.0524 | 0.1708 | 0.3450 | 0.0013 | 0.925 |
| 29 | 2.28 | 0.0441 | 0.1371 | 0.2752 | 0.0009 | 1.15 |
| 30 | 2.34 | 0.0517 | 0.1606 | 0.3223 | 0.0003 | 0.989 |
| 31 | 2.39 | 0.1293 | 0.4450 | 0.9066 | 0.0002 | 0.357 |
| 32 | 2.81 | 0.0700 | 0.2248 | 0.4533 | 0.0008 | 0.705 |
| 33 | 2.88 | 0.2301 | 0.6914 | 1.3833 | 0.0085 | 0.227 |
| 34 | 2.92 | 0.0557 | 0.1824 | 0.3687 | 0.0003 | 0.871 |
| 35 | 2.93 | 0.0775 | 0.2352 | 0.4711 | 0.0014 | 0.673 |
| 36 | 3.01 | 0.0711 | 0.2184 | 0.4380 | 0.0005 | 0.727 |
| 37 | 3.07 | 0.2051 | 0.6190 | 1.2392 | 0.0023 | 0.256 |
| 38 | 3.11 | 0.0458 | 0.1410 | 0.2830 | 0.0013 | 1.12 |
| 39 | 3.20 | 0.0379 | 0.1163 | 0.2332 | 0.0013 | 1.35 |
| 40 | 3.25 | 0.0413 | 0.1313 | 0.2645 | 0.0015 | 1.20 |
| 41 | 3.29 | 0.0657 | 0.2022 | 0.4058 | 0.0014 | 0.782 |
| 42 | 3.31 | 0.0292 | 0.0923 | 0.1857 | 0.0013 | 1.70 |
| 43 | 3.34 | 0.0457 | 0.1428 | 0.2871 | 0.0017 | 1.10 |
| 44 | 3.42 | 0.1227 | 0.3751 | 0.7519 | 0.0037 | 0.420 |
| 45 | 3.49 | 0.0503 | 0.1493 | 0.2984 | 0.0036 | 1.04 |
| 46 | 3.53 | 0.1098 | 0.3364 | 0.6746 | 0.0032 | 0.469 |
| 47 | 3.57 | 0.0324 | 0.1036 | 0.2090 | 0.0010 | 1.52 |
| 48 | 3.59 | 0.1696 | 0.5118 | 1.0249 | 0.0014 | 0.310 |
| 49 | 3.74 | 0.0561 | 0.1619 | 0.3226 | 0.0000 | 0.983 |
| 50 | 3.82 | 0.1072 | 0.3598 | 0.7287 | 0.0059 | 0.435 |
| 51 | 3.95 | 0.2122 | 0.6714 | 1.3511 | 0.0052 | 0.235 |
| 52 | 3.97 | 0.1101 | 0.3182 | 0.6343 | 0.0039 | 0.494 |
| 53 | 4.02 | 0.1548 | 0.4646 | 0.9299 | 0.0077 | 0.337 |
| 54 | 4.04 | 0.0634 | 0.2073 | 0.4200 | 0.0013 | 0.763 |
| 55 | 4.10 | 0.0937 | 0.2806 | 0.5620 | 0.0037 | 0.560 |
| 56 | 4.13 | 0.1160 | 0.3449 | 0.6897 | 0.0051 | 0.455 |
| 57 | 4.33 | 0.0768 | 0.2213 | 0.4411 | 0.0010 | 0.716 |
| 58 | 5.01 | 0.3558 | 1.1204 | 2.2548 | 0.0523 | 0.136 |
| 59 | 5.04 | 0.0265 | 0.0891 | 0.1811 | 0.0017 | 1.75 |
| 60 | 5.19 | 0.1492 | 0.4814 | 0.9723 | 0.0063 | 0.326 |
| 61 | 5.54 | 0.6114 | 1.7368 | 3.4565 | 0.1137 | 0.0860 |
| 62 | 6.02 | 0.3316 | 0.9841 | 1.9705 | 0.0139 | 0.159 |
| 63 | 6.42 | 0.0465 | 0.1529 | 0.3097 | 0.0778 | 0.690 |
| 64 | 6.45 | 0.0147 | 0.0397 | 0.0788 | 0.0251 | 2.46 |
| 65 | 6.78 | 0.5596 | 1.6166 | 3.2228 | 0.0064 | 0.0981 |
| 66 | 6.80 | 0.1035 | 0.2817 | 0.5580 | 0.0000 | 0.565 |
| 67 | 7.61 | 0.0426 | 0.1157 | 0.2293 | 0.0020 | 1.35 |
| 68 | 7.65 | 0.4680 | 1.2686 | 2.5100 | 0.0052 | 0.125 |
| 69 | 8.10 | 1.0135 | 2.6308 | 5.1778 | 0.0337 | 0.0597 |
| 70 | 8.72 | 0.1460 | 0.3866 | 0.7626 | 0.0135 | 0.398 |
| 71 | 8.84 | 0.2664 | 0.7220 | 1.4285 | 0.0138 | 0.216 |
| 72 | 8.91 | 0.2085 | 0.4921 | 0.9572 | 0.0003 | 0.323 |
| 73 | 11.45 | 0.0618 | 0.2175 | 0.4447 | 0.0000 | 0.732 |
| 74 | 11.51 | 0.0474 | 0.1630 | 0.3323 | 0.0016 | 0.967 |
| 75 | 12.15 | 0.0536 | 0.1583 | 0.3164 | 0.0028 | 0.988 |
| 76 | 12.53 | 0.1061 | 0.2577 | 0.5020 | 0.0000 | 0.618 |
| 77 | 12.84 | 0.0533 | 0.1356 | 0.2654 | 0.0014 | 1.16 |
| 78 | 13.25 | 0.1115 | 0.2773 | 0.5403 | 0.0000 | 0.574 |

Over the whole mesh at 300 K, with the branches numbered by frequency and the means weighted by heat capacity:

| Branch | Mean THz | Heat capacity (kJ/(m³ K)) | Mean speed (km/s) | Mean width (THz) | Particle conductivity (mW/(m K)) |
| --- | --- | --- | --- | --- | --- |
| 1 | 0.50 | 15.4 | 0.836 | 0.0828 | 16.3 |
| 2 | 0.56 | 17.3 | 0.839 | 0.0793 | 23.8 |
| 3 | 0.65 | 17.3 | 0.702 | 0.0801 | 17.5 |
| 4 | 0.71 | 17.4 | 0.610 | 0.0792 | 9.7 |
| 5 | 0.78 | 17.4 | 0.567 | 0.0906 | 5.4 |
| 6 | 0.86 | 17.4 | 0.534 | 0.0879 | 3.9 |
| 7 | 0.94 | 17.4 | 0.574 | 0.0954 | 5.0 |
| 8 | 1.02 | 17.4 | 0.534 | 0.1147 | 4.6 |
| 9 | 1.07 | 17.4 | 0.501 | 0.1255 | 2.9 |
| 10 | 1.14 | 17.4 | 0.443 | 0.1085 | 2.3 |
| 11 | 1.20 | 17.4 | 0.448 | 0.1156 | 2.2 |
| 12 | 1.26 | 17.4 | 0.446 | 0.1288 | 2.0 |
| 13 | 1.33 | 17.4 | 0.364 | 0.1328 | 1.3 |
| 14 | 1.38 | 17.4 | 0.328 | 0.1325 | 0.9 |
| 15 | 1.45 | 17.4 | 0.350 | 0.1307 | 1.1 |
| 16 | 1.53 | 17.4 | 0.332 | 0.1341 | 0.9 |
| 17 | 1.61 | 17.3 | 0.300 | 0.1637 | 0.6 |
| 18 | 1.69 | 17.3 | 0.323 | 0.1476 | 0.8 |
| 19 | 1.76 | 17.3 | 0.335 | 0.1662 | 0.8 |
| 20 | 1.82 | 17.3 | 0.273 | 0.1768 | 0.5 |
| 21 | 1.87 | 17.3 | 0.265 | 0.1667 | 0.5 |
| 22 | 1.92 | 17.3 | 0.218 | 0.1490 | 0.4 |
| 23 | 1.97 | 17.3 | 0.206 | 0.1861 | 0.3 |
| 24 | 2.03 | 17.3 | 0.210 | 0.2225 | 0.2 |
| 25 | 2.08 | 17.3 | 0.233 | 0.2372 | 0.3 |
| 26 | 2.14 | 17.3 | 0.247 | 0.2363 | 0.3 |
| 27 | 2.19 | 17.3 | 0.224 | 0.2216 | 0.3 |
| 28 | 2.23 | 17.3 | 0.227 | 0.2309 | 0.3 |
| 29 | 2.28 | 17.3 | 0.190 | 0.1962 | 0.2 |
| 30 | 2.33 | 17.2 | 0.269 | 0.2212 | 0.5 |
| 31 | 2.49 | 17.2 | 0.287 | 0.2106 | 0.5 |
| 32 | 2.67 | 17.2 | 0.485 | 0.4226 | 1.0 |
| 33 | 2.79 | 17.2 | 0.345 | 0.5474 | 0.4 |
| 34 | 2.83 | 17.1 | 0.311 | 0.3448 | 0.4 |
| 35 | 2.91 | 17.1 | 0.328 | 0.3495 | 0.4 |
| 36 | 2.98 | 17.1 | 0.242 | 0.2908 | 0.3 |
| 37 | 3.05 | 17.1 | 0.285 | 0.2358 | 0.4 |
| 38 | 3.10 | 17.1 | 0.170 | 0.2180 | 0.2 |
| 39 | 3.16 | 17.1 | 0.227 | 0.1778 | 0.4 |
| 40 | 3.26 | 17.1 | 0.209 | 0.1767 | 0.3 |
| 41 | 3.31 | 17.0 | 0.237 | 0.2048 | 0.3 |
| 42 | 3.35 | 17.0 | 0.226 | 0.2249 | 0.3 |
| 43 | 3.39 | 17.0 | 0.224 | 0.2493 | 0.3 |
| 44 | 3.44 | 17.0 | 0.175 | 0.2157 | 0.2 |
| 45 | 3.48 | 17.0 | 0.179 | 0.2349 | 0.2 |
| 46 | 3.53 | 17.0 | 0.207 | 0.2862 | 0.2 |
| 47 | 3.56 | 17.0 | 0.183 | 0.3599 | 0.1 |
| 48 | 3.63 | 17.0 | 0.236 | 0.3691 | 0.2 |
| 49 | 3.71 | 16.9 | 0.129 | 0.2185 | 0.1 |
| 50 | 3.85 | 16.9 | 0.170 | 0.2961 | 0.1 |
| 51 | 3.93 | 16.9 | 0.182 | 0.2888 | 0.1 |
| 52 | 3.96 | 16.9 | 0.163 | 0.3718 | 0.1 |
| 53 | 4.02 | 16.9 | 0.205 | 0.3553 | 0.1 |
| 54 | 4.08 | 16.8 | 0.163 | 0.2901 | 0.1 |
| 55 | 4.13 | 16.8 | 0.174 | 0.2708 | 0.1 |
| 56 | 4.20 | 16.8 | 0.262 | 0.5572 | 0.2 |
| 57 | 4.35 | 16.8 | 0.362 | 0.4596 | 0.4 |
| 58 | 4.97 | 16.5 | 0.140 | 0.3880 | 0.1 |
| 59 | 5.13 | 16.5 | 0.209 | 0.4391 | 0.1 |
| 60 | 5.28 | 16.4 | 0.247 | 1.0492 | 0.1 |
| 61 | 5.59 | 16.3 | 0.649 | 2.4339 | 0.2 |
| 62 | 6.09 | 16.1 | 0.221 | 1.5498 | 0.0 |
| 63 | 6.39 | 16.0 | 0.446 | 0.8611 | 0.3 |
| 64 | 6.43 | 16.0 | 0.116 | 0.2250 | 0.1 |
| 65 | 6.54 | 15.9 | 0.588 | 1.0947 | 0.4 |
| 66 | 7.29 | 15.6 | 1.013 | 0.9006 | 1.3 |
| 67 | 7.61 | 15.4 | 0.321 | 0.3764 | 0.3 |
| 68 | 7.77 | 15.4 | 0.375 | 0.6144 | 0.3 |
| 69 | 8.09 | 15.2 | 0.684 | 1.3865 | 0.3 |
| 70 | 8.54 | 15.0 | 0.615 | 1.5445 | 0.3 |
| 71 | 8.89 | 14.8 | 0.597 | 0.2476 | 1.7 |
| 72 | 9.16 | 14.6 | 0.501 | 0.3582 | 0.8 |
| 73 | 11.58 | 13.2 | 0.290 | 0.2104 | 0.3 |
| 74 | 11.69 | 13.1 | 0.495 | 0.1645 | 1.2 |
| 75 | 12.27 | 12.8 | 0.411 | 0.1907 | 0.8 |
| 76 | 12.70 | 12.5 | 0.354 | 0.1397 | 0.8 |
| 77 | 12.90 | 12.4 | 0.242 | 0.1491 | 0.3 |
| 78 | 13.15 | 12.2 | 0.277 | 0.1755 | 0.3 |

The heat capacity comes to 1.29 MJ/(m³ K), and the last column to 0.123 W/(m K). The mean mode moves at 0.34 km/s and has a width of 0.34 THz, against a mean spacing between branches of 13.24/78 = 0.17 THz. Weighted by the particle conductivity, the median speed is 1.06 km/s, the median lifetime 2.7 ps and the median mean free path 2.9 nm.

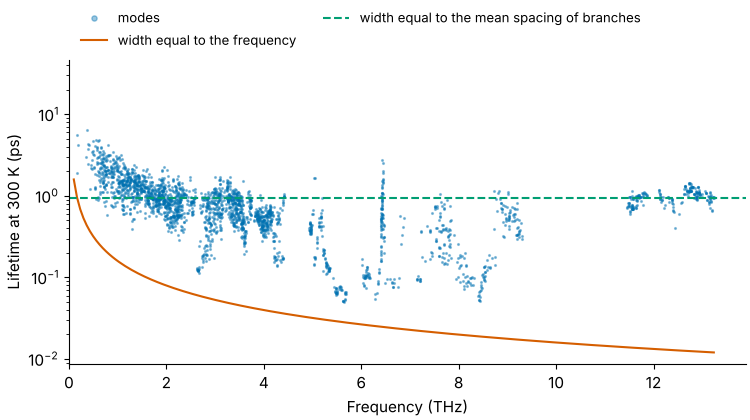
The lifetimes at 300 K of 2,500 modes of F3, picked at random from the mesh's distinct wave vectors. Modes below the dashed line overlap their neighbours, as do some above it where branches crowd. Below the solid line a mode would hardly oscillate, and none of those drawn lies there.

#### The conductivity

Conductivities are in W/(m K). x, y and z are the Cartesian axes in which the conventional cell's unit vectors are a = (1.000, 0.000, 0.000), b = (−0.167, 0.986, 0.000), c = (−0.109, −0.179, 0.978).

| T (K) | xx | yy | zz | yz | xz | xy | Mean as particles | Mean between branches | Mean in total | Width ÷ frequency, capped at 100%, mean by heat capacity |
| --- | --- | --- | --- | --- | --- | --- | --- | --- | --- | --- |
| 50 | 0.518 | 1.454 | 0.414 | −0.015 | 0.001 | −0.298 | 0.743 | 0.052 | 0.796 | 1.5% |
| 100 | 0.315 | 0.784 | 0.274 | 0.002 | 0.009 | −0.153 | 0.358 | 0.099 | 0.458 | 3.3% |
| 150 | 0.264 | 0.592 | 0.242 | 0.007 | 0.012 | −0.111 | 0.241 | 0.125 | 0.366 | 4.9% |
| 200 | 0.243 | 0.501 | 0.231 | 0.009 | 0.014 | −0.091 | 0.183 | 0.142 | 0.325 | 6.6% |
| 300 | 0.224 | 0.411 | 0.227 | 0.011 | 0.015 | −0.071 | 0.123 | 0.164 | 0.287 | 9.7% |
| 400 | 0.218 | 0.368 | 0.230 | 0.011 | 0.016 | −0.060 | 0.093 | 0.179 | 0.272 | 12.9% |
| 500 | 0.217 | 0.344 | 0.235 | 0.011 | 0.016 | −0.054 | 0.075 | 0.191 | 0.265 | 16.1% |
| 600 | 0.218 | 0.329 | 0.240 | 0.011 | 0.015 | −0.049 | 0.062 | 0.200 | 0.262 | 19.3% |
| 750 | 0.221 | 0.315 | 0.247 | 0.011 | 0.015 | −0.045 | 0.050 | 0.211 | 0.261 | 23.9% |
| 900 | 0.224 | 0.306 | 0.254 | 0.010 | 0.014 | −0.041 | 0.042 | 0.220 | 0.262 | 28.4% |

At 300 K the principal values are 0.191, 0.236 and 0.435, and the terms between branches give 57% of the mean. From 300 to 600 K the mean goes as T to the power −0.13, where particles with a classical heat capacity would give −1. The value at 50 K hangs on few modes, and is the least sure.

With the heat capacity C, the mean conductivity gives the diffusivity κ/C, which sets how fast a change of temperature spreads, and the effusivity √(κC), which sets how much heat a surface takes up.

| T (K) | κ (W/(m K)) | C (MJ/(m³ K)) | Diffusivity (mm²/s) | Effusivity (W √s/(m² K)) |
| --- | --- | --- | --- | --- |
| 100 | 0.458 | 0.998 | 0.459 | 680 |
| 300 | 0.287 | 1.29 | 0.223 | 610 |
| 600 | 0.262 | 1.34 | 0.196 | 590 |

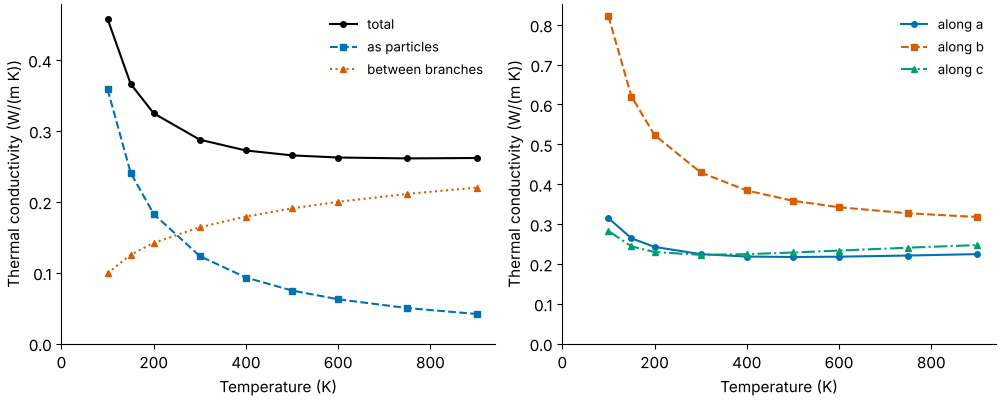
The lattice's thermal conductivity of F3, from the first run (on a mesh, with Lorentzian lines), as the mean over directions with its two parts (left), and in total along the conventional cell's axes (right).

#### Which phonons carry it

| Frequency (THz) | Particle conductivity at 300 K (mW/(m K)) |
| --- | --- |
| 0.00 to 0.66 | 64.9 |
| 0.66 to 1.32 | 31.1 |
| 1.32 to 1.99 | 7.6 |
| 1.99 to 2.65 | 3.2 |
| 2.65 to 3.31 | 3.5 |
| 3.31 to 3.97 | 2.0 |
| 3.97 to 4.64 | 1.0 |
| 4.64 to 5.30 | 0.2 |
| 5.30 to 5.96 | 0.2 |
| 5.96 to 6.62 | 0.8 |
| 6.62 to 7.29 | 0.8 |
| 7.29 to 7.95 | 1.2 |
| 7.95 to 8.61 | 0.5 |
| 8.61 to 9.27 | 2.7 |
| 9.27 to 9.94 | 0.0 |
| 9.94 to 10.60 | 0.0 |
| 10.60 to 11.26 | 0.0 |
| 11.26 to 11.92 | 1.6 |
| 11.92 to 12.59 | 0.8 |
| 12.59 to 13.25 | 1.4 |

| Mean free path up to (nm) | Share of the particle conductivity |
| --- | --- |
| 0.060 | 0.3% |
| 0.12 | 1.9% |
| 0.24 | 6.8% |
| 0.48 | 15.4% |
| 0.96 | 29.4% |
| 1.9 | 43.3% |
| 3.9 | 56.3% |
| 7.7 | 74.3% |
| 15 | 95.6% |

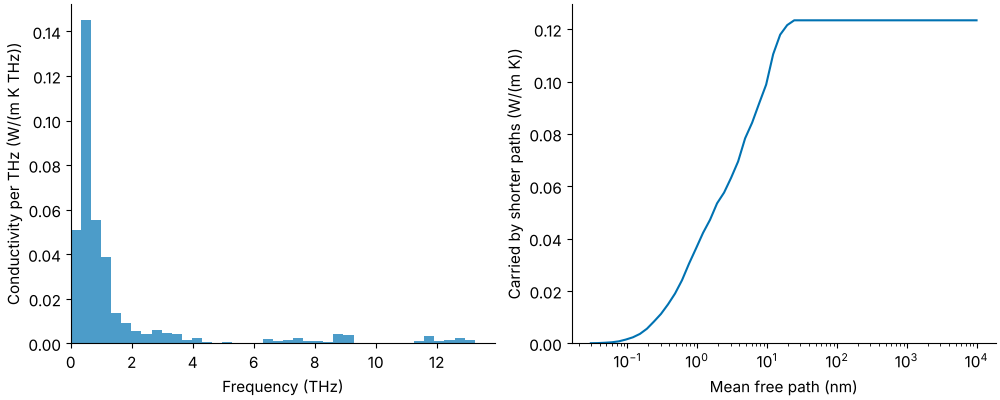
Which phonons of F3 carry the particle part of the conductivity at 300 K, by frequency (left) and accumulated over mean free path (right). Half of it comes from under 0.6 THz, and half from paths shorter than 2.9 nm.

Walls a distance L apart add a rate of about v/L to each mode. This is the mean conductivity with them, taking the terms between branches as unchanged, beside that of an isotopically pure crystal.

| T (K) | Large crystal | L = 10 nm | L = 30 nm | L = 100 nm | L = 1,000 nm | No isotopes |
| --- | --- | --- | --- | --- | --- | --- |
| 100 | 0.458 | 0.284 | 0.354 | 0.412 | 0.452 | 0.459 |
| 300 | 0.287 | 0.255 | 0.272 | 0.282 | 0.287 | 0.288 |
| 600 | 0.262 | 0.252 | 0.258 | 0.261 | 0.262 | 0.262 |

#### Convergence

At 300 K, as means over directions in W/(m K):

| Run | Wave vectors | Range of the constants (Å) | As particles | Between branches | Total |
| --- | --- | --- | --- | --- | --- |
| Main | 216 | 6.88 | 0.123 | 0.164 | 0.287 |
| Coarser mesh | 84 | 6.88 | 0.106 | 0.163 | 0.269 |
| Coarser mesh and shorter range | 84 | 5.64 | 0.094 | 0.166 | 0.260 |

The bar below also uses the test against r²SCAN+rVV10 that was made for the thermal expansion, in which the potential's harmonic forces were 1.02 times DFT's, and its anharmonic ones 1.03 times.

The runs' differences give an error bar on the mean at 300 K. Where the finer mesh gives more, what a mesh misses is taken to go as its spacing. The particle part goes as the harmonic constants to the power 3.5, over the square of the cubic ones, and the coherence roughly as the root of the harmonic ones. Scaling each set to match DFT's forces gives the last two rows.

| Source | Arithmetic | Change (W/(m K)) |
| --- | --- | --- |
| Mesh, carried on to an endless one | (0.287 − 0.269)/(∛(216/84) − 1) | 0.049 |
| Range of the constants | 0.260 − 0.269 | −0.009 |
| The potential against DFT, in the particle part | 0.123 × (1.03²/1.02^3.5 − 1) | −0.001 |
| The potential against DFT, in the coherence | 0.164 × (1/√1.02 − 1) | −0.002 |

The root of the sum of their squares is 0.050 W/(m K).

A finite mesh misses the longest sound waves, and relaxation times treat collisions that keep the crystal momentum as if they resisted the flow. Both tend to make the value too low, and leaving out four-phonon scattering and defects makes it too high.

### The polymorph's values

At 300 K the mean is 0.29 ± 0.05 W/(m K). That bar is the mean's alone, and covers the mesh and the range of the third-order constants, and the potential's difference from DFT. It doesn't cover the harmonic supercell's size, four-phonon scattering, the shift of frequencies with temperature or defects, which may matter more.

At 300 K F3 conducts 0.224, 0.429 and 0.223 W/(m K) along its conventional axes a, b and c. Half of its particle part comes from mean free paths under 2.9 nm, and grains of 30 nm would bring the mean down to 0.272 W/(m K).

In F3 the modes' widths at 300 K average 10% of their frequencies, counting none as over 100%, and modes wider than their frequency hold 0.0% of the heat capacity. The theory takes the widths to be small, so the value is far rougher than its bar. With the force constants interpolated between the supercell's own wave vectors, F3 has imaginary modes down to 0.28i THz, which are left out of any sum that meets them. At q = (−8/29, −1/29, −11/29) in the conventional cell's reciprocal axes, interpolation gives 0.28i THz, and a supercell that holds that wave vector gives 0.44 THz. So that mode is an artefact of the interpolation. In F3 48% of the rms force at 300 K isn't harmonic, so its values at that temperature and above are rough. For Li in F3 43% of the rms force isn't harmonic at 100 K, so that element's motion is rough from there. No separate long-range electric term is added to the phonons, so the splitting of longitudinal from transverse optical modes is missing at Γ and rough near it. The values are for a perfect crystal, and assume that the phase survives at each temperature.

The terms between branches here have Lorentzian lines, which overstate the pairs of modes that lie far apart in frequency. A rough test took the modes as damped oscillators instead, with 16 wave vectors, a small supercell and the widths found before. At 300 K it lowers the mean conductivity of F3 by 8%, or 11% in the worst direction. So the values with Lorentzians are probably too high by about that much, which their bars don't cover.

Further known sources of error: the Lorentzian lines, which overstate the terms between branches.

## Inelastic neutron scattering of polymorph F3

The phonons here are calculated in the learned interatomic potential that was used for the structure search.

A neutron that creates a phonon loses that phonon's energy, so the scattering at each momentum transfer Q maps the spectrum. For one mode of angular frequency ω and eigenvector e, the strength is |Σ b·exp(−Q·U·Q/2)·(Q·e)/√m|²·(n + 1)·ħ/(2ω). Σ runs over the primitive cell's N atoms, b is the natural element's coherent scattering length in pymatgen's table, U the atom's mean square displacement, m its mass and n the mode's occupation. The dynamical matrix is taken at Q with the atoms' positions in its phases, so e already holds the phase factor through which the atoms interfere. S(Q, E) is the sum of the strengths in an energy bin, averaged over the directions of Q, and divided by N and by the bin's width. Modes under 0.1 THz are left out.

Polymorph F3's values are those of ordering F3-1 (P-1, 26 atoms) alone. It stands for 100% of the weight at 300 K, which is its own and that of any other orderings that weren't calculated and are assigned to it. It is periodic, so disorder among the sites isn't included.

### Polymorph F3

The phonons are the learned potential's, from a supercell of 208 atoms. In each of 40 shells of Q, 0.25 1/Å thick, 100 vectors were drawn at random. The table gives S(Q, E) in thousandths of fm² per meV and atom, averaged over ranges of Q in 1/Å. Empty rows are skipped. Below the optical modes the scattering comes from few of the vectors, and is the least sure. Warming fills the low modes, but its thermal factor also weakens every one-phonon line, so the warm spectrum can lie under the cold one at high energies.

| Energy (meV) | 20 K, Q 0 to 2 | 20 K, Q 2 to 4 | 20 K, Q 4 to 6 | 20 K, Q 6 to 8 | 20 K, Q 8 to 10 | 300 K, Q 2 to 10 |
| --- | --- | --- | --- | --- | --- | --- |
| 0.0 to 1.4 | 10.9 | 95.1 | 217.5 | 585.7 | 696.2 | 1123.1 |
| 1.4 to 2.8 | 14.3 | 158.8 | 346.8 | 703.9 | 909.7 | 1036.0 |
| 2.8 to 4.3 | 17.0 | 173.7 | 382.6 | 661.1 | 1035.0 | 836.6 |
| 4.3 to 5.7 | 15.6 | 128.2 | 296.8 | 533.9 | 762.5 | 518.6 |
| 5.7 to 7.1 | 10.4 | 80.4 | 196.4 | 328.7 | 512.9 | 280.7 |
| 7.1 to 8.5 | 10.9 | 97.7 | 244.5 | 423.6 | 622.0 | 327.9 |
| 8.5 to 10.0 | 8.8 | 68.9 | 162.3 | 287.8 | 413.1 | 180.7 |
| 10.0 to 11.4 | 2.9 | 20.4 | 50.1 | 84.1 | 124.5 | 46.5 |
| 11.4 to 12.8 | 5.7 | 53.5 | 133.4 | 230.0 | 325.6 | 128.2 |
| 12.8 to 14.2 | 6.0 | 49.7 | 137.2 | 231.3 | 327.8 | 117.1 |
| 14.2 to 15.7 | 5.0 | 37.4 | 93.6 | 171.5 | 233.5 | 76.8 |
| 15.7 to 17.1 | 4.5 | 33.0 | 84.0 | 156.7 | 221.3 | 70.7 |
| 17.1 to 18.5 | 2.1 | 13.2 | 34.7 | 56.4 | 85.6 | 25.9 |
| 19.9 to 21.4 | 1.7 | 8.2 | 23.8 | 41.8 | 59.9 | 18.3 |
| 21.4 to 22.8 | 1.4 | 8.0 | 21.5 | 35.1 | 54.6 | 15.3 |
| 22.8 to 24.2 | 0.8 | 4.6 | 13.0 | 19.4 | 24.2 | 7.6 |
| 24.2 to 25.6 | 0.4 | 3.3 | 7.1 | 9.3 | 10.6 | 2.2 |
| 25.6 to 27.1 | 2.1 | 11.4 | 31.9 | 55.7 | 79.4 | 17.7 |
| 27.1 to 28.5 | 0.7 | 3.4 | 8.9 | 14.6 | 25.2 | 5.8 |
| 28.5 to 29.9 | 0.7 | 2.8 | 7.4 | 14.7 | 19.1 | 5.3 |
| 29.9 to 31.3 | 2.5 | 14.3 | 32.4 | 58.8 | 89.1 | 22.9 |
| 31.3 to 32.7 | 4.1 | 21.3 | 59.0 | 104.6 | 157.1 | 39.6 |
| 32.7 to 34.2 | 1.5 | 8.1 | 20.2 | 38.6 | 50.9 | 12.9 |
| 34.2 to 35.6 | 0.6 | 3.5 | 8.6 | 11.1 | 20.1 | 4.1 |
| 35.6 to 37.0 | 1.9 | 10.2 | 24.0 | 42.9 | 69.4 | 16.0 |
| 37.0 to 38.4 | 2.5 | 13.4 | 36.4 | 69.6 | 95.5 | 23.5 |
| 38.4 to 39.9 | 0.0 | 0.3 | 1.7 | 2.1 | 2.7 | 0.8 |
| 47.0 to 48.4 | 0.5 | 2.1 | 6.2 | 11.1 | 14.3 | 2.7 |
| 48.4 to 49.8 | 0.2 | 0.6 | 2.0 | 4.5 | 5.4 | 1.0 |
| 49.8 to 51.3 | 0.3 | 1.1 | 3.2 | 5.6 | 8.5 | 1.5 |
| 51.3 to 52.7 | 0.3 | 1.2 | 3.3 | 5.3 | 7.6 | 1.4 |
| 52.7 to 54.1 | 0.4 | 1.8 | 5.8 | 10.0 | 14.5 | 2.4 |
| 54.1 to 55.5 | 0.2 | 1.2 | 3.5 | 5.7 | 7.4 | 1.4 |

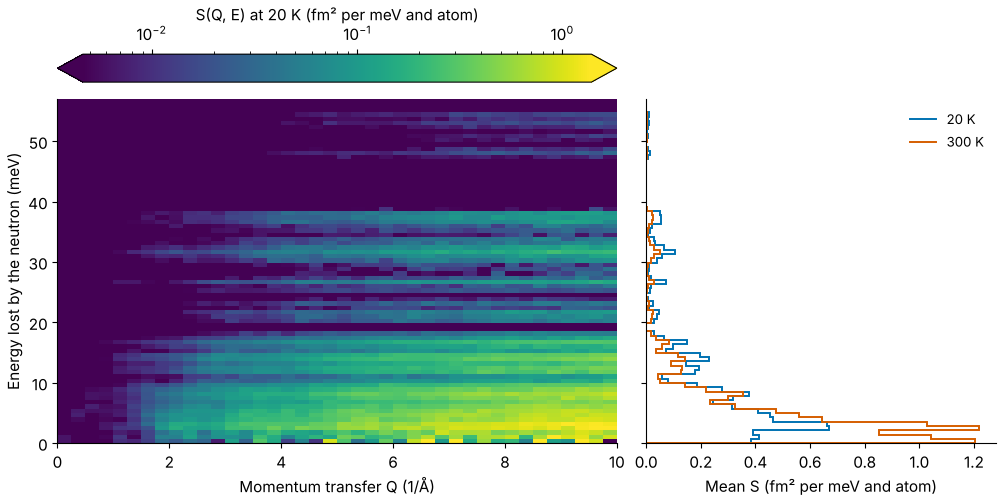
The coherent one-phonon scattering by a powder of F3 at 20 K (left, on a logarithmic scale), and its mean over Q from 2 to 10 1/Å at two temperatures (right). The speckle comes from sampling 100 vectors in each shell of Q.

These are the peaks of the mean spectrum at 20 K. A peak is a bin, 0.71 meV wide, that stands over three combined standard errors above the dip between it and any higher one. The search starts after the first bin that lies wholly above 0.1 THz, and at most the ten highest are listed.

| Energy (meV) | THz | S (fm² per meV and atom) | Standard error of S over ten batches of directions |
| --- | --- | --- | --- |
| 2.5 | 0.60 | 0.6683 | ±0.0137 |
| 8.2 | 1.98 | 0.3759 | ±0.0026 |
| 12.5 | 3.01 | 0.1926 | ±0.0029 |
| 13.9 | 3.36 | 0.2284 | ±0.0038 |
| 16.7 | 4.05 | 0.1499 | ±0.0021 |
| 21.7 | 5.25 | 0.0478 | ±0.0009 |
| 23.1 | 5.59 | 0.0237 | ±0.0012 |
| 26.7 | 6.46 | 0.0714 | ±0.0016 |
| 31.7 | 7.66 | 0.1046 | ±0.0037 |
| 37.4 | 9.04 | 0.0553 | ±0.0014 |

### Limits

As a test, six supercells were drawn from the harmonic phonons' own distribution of displacements, with zero-point motion. This is the rms force that the harmonic constants miss in them, as a share of the whole, at the first of 100, 300 and 600 K where it passes 40%. A large share need not shift an element's mean frequency much.

| T (K) | All atoms of F3 | Li | Al | Sc | Br | Pb |
| --- | --- | --- | --- | --- | --- | --- |
| 100 | 20% | 43% | 17% | 16% | 22% | 20% |
| 300 | 48% | 89% | 29% | 28% | 47% | 34% |

The bars cover the sampling alone. Incoherent scattering, absorption, scattering by several phonons and the modes' widths are left out, as is which Q and E an instrument can reach. With the force constants interpolated between the supercell's own wave vectors, F3 has imaginary modes down to 0.28i THz, which are left out of any sum that meets them. At q = (−8/29, −1/29, −11/29) in the conventional cell's reciprocal axes, interpolation gives 0.28i THz, and a supercell that holds that wave vector gives 0.44 THz. So that mode is an artefact of the interpolation. In F3 48% of the rms force at 300 K isn't harmonic, so its values at that temperature and above are rough. For Li in F3 43% of the rms force isn't harmonic at 100 K, so that element's motion is rough from there. No separate long-range electric term is added to the phonons, so the splitting of longitudinal from transverse optical modes is missing at Γ and rough near it.

## Local structure and the atoms' vibrations of polymorph F3

The phonons here are calculated in the learned interatomic potential that was used for the structure search.

Total scattering and X-ray absorption fine structure see distances between atoms, blurred by vibration. Neighbours tend to move together, so the blur is less than their separate motions would give. For two atoms joined by the unit vector d, the mean square relative displacement is σ² = d·U₁·d + d·U₂·d − 2⟨(d·u₁)(d·u₂)⟩, where U is an atom's own mean square displacement and the last term is summed over all the phonons with their phases.

Polymorph F3's values are those of ordering F3-1 (P-1, 26 atoms) alone. It stands for 100% of the weight at 300 K, which is its own and that of any other orderings that weren't calculated and are assigned to it. It is periodic, so disorder among the sites isn't included.

### Polymorph F3

The phonons are the learned potential's, from a supercell of 208 atoms and a mesh of 12×12×4 wave vectors. Distances are those of its static structure, with no thermal expansion.

#### Near contacts

Each row is a set of contacts that symmetry makes equal, in the first shell of its two elements. Two elements are listed if their shortest distance is within 1.25 times the larger of their nearest-neighbour distances. A shell ends at the widest gap in their distances that begins within 1.35 times the shortest. σ² is in Å². The last column is the share of the two atoms' separate motion at 300 K that their moving together removes.

| Pair | Length (Å) | In the primitive cell | σ² at 20 K | σ² at 100 K | σ² at 200 K | σ² at 300 K | σ² at 450 K | σ² at 600 K | Correlation |
| --- | --- | --- | --- | --- | --- | --- | --- | --- | --- |
| Li–Br | 2.660 | 2 | 0.0111 | 0.0139 | 0.0205 | 0.0283 | 0.0408 | 0.0536 | 64% |
| Li–Br | 2.716 | 2 | 0.0131 | 0.0169 | 0.0259 | 0.0364 | 0.0530 | 0.0698 | 59% |
| Li–Br | 2.719 | 2 | 0.0137 | 0.0185 | 0.0290 | 0.0411 | 0.0599 | 0.0791 | 58% |
| Li–Br | 2.780 | 2 | 0.0159 | 0.0218 | 0.0353 | 0.0504 | 0.0738 | 0.0977 | 41% |
| Li–Br | 2.794 | 2 | 0.0162 | 0.0219 | 0.0354 | 0.0506 | 0.0742 | 0.0981 | 46% |
| Li–Br | 2.950 | 2 | 0.0320 | 0.0716 | 0.1342 | 0.1988 | 0.2964 | 0.3944 | 21% |
| Al–Br | 2.281 | 2 | 0.0021 | 0.0022 | 0.0025 | 0.0031 | 0.0041 | 0.0052 | 96% |
| Al–Br | 2.296 | 2 | 0.0022 | 0.0022 | 0.0026 | 0.0032 | 0.0043 | 0.0055 | 94% |
| Al–Br | 2.305 | 2 | 0.0022 | 0.0023 | 0.0027 | 0.0034 | 0.0046 | 0.0059 | 94% |
| Al–Br | 2.316 | 2 | 0.0023 | 0.0024 | 0.0029 | 0.0037 | 0.0050 | 0.0064 | 93% |
| Sc–Br | 2.549 | 2 | 0.0023 | 0.0026 | 0.0036 | 0.0048 | 0.0069 | 0.0090 | 88% |
| Sc–Br | 2.567 | 2 | 0.0024 | 0.0027 | 0.0038 | 0.0051 | 0.0073 | 0.0095 | 91% |
| Sc–Br | 2.681 | 2 | 0.0030 | 0.0036 | 0.0055 | 0.0077 | 0.0111 | 0.0146 | 86% |
| Sc–Br | 2.691 | 2 | 0.0030 | 0.0037 | 0.0056 | 0.0079 | 0.0115 | 0.0151 | 85% |
| Sc–Br | 2.695 | 2 | 0.0029 | 0.0035 | 0.0053 | 0.0074 | 0.0107 | 0.0140 | 87% |
| Sc–Br | 2.701 | 2 | 0.0029 | 0.0035 | 0.0054 | 0.0075 | 0.0109 | 0.0143 | 82% |
| Pb–Br | 2.910 | 2 | 0.0026 | 0.0042 | 0.0074 | 0.0108 | 0.0160 | 0.0213 | 85% |
| Pb–Br | 2.957 | 2 | 0.0028 | 0.0048 | 0.0086 | 0.0127 | 0.0188 | 0.0250 | 83% |
| Pb–Br | 2.966 | 2 | 0.0028 | 0.0046 | 0.0082 | 0.0120 | 0.0178 | 0.0237 | 79% |
| Pb–Br | 2.989 | 2 | 0.0029 | 0.0049 | 0.0089 | 0.0130 | 0.0194 | 0.0258 | 82% |
| Pb–Br | 3.102 | 2 | 0.0032 | 0.0060 | 0.0110 | 0.0162 | 0.0241 | 0.0320 | 74% |
| Pb–Br | 3.254 | 2 | 0.0040 | 0.0091 | 0.0171 | 0.0254 | 0.0379 | 0.0504 | 69% |

Where a shell is narrow, a measurement sees its thermal σ² and the static variance of its lengths added together. By kind, and split at any gap of over 0.2 Å, these are:

| Pair | Contacts in the primitive cell | Mean length (Å) | Static variance (Å²) | Thermal σ² at 20 K (Å²) | At 300 K | Range of lengths (Å) | Range of σ² at 300 K |
| --- | --- | --- | --- | --- | --- | --- | --- |
| Li–Br | 12 | 2.770 | 0.0084 | 0.0170 | 0.0676 | 2.660 to 2.950 | 0.0283 to 0.1988 |
| Al–Br | 8 | 2.300 | 0.0002 | 0.0022 | 0.0033 | 2.281 to 2.316 | 0.0031 to 0.0037 |
| Sc–Br | 12 | 2.647 | 0.0041 | 0.0027 | 0.0067 | 2.549 to 2.701 | 0.0048 to 0.0079 |
| Pb–Br | 12 | 3.030 | 0.0135 | 0.0030 | 0.0150 | 2.910 to 3.254 | 0.0108 to 0.0254 |

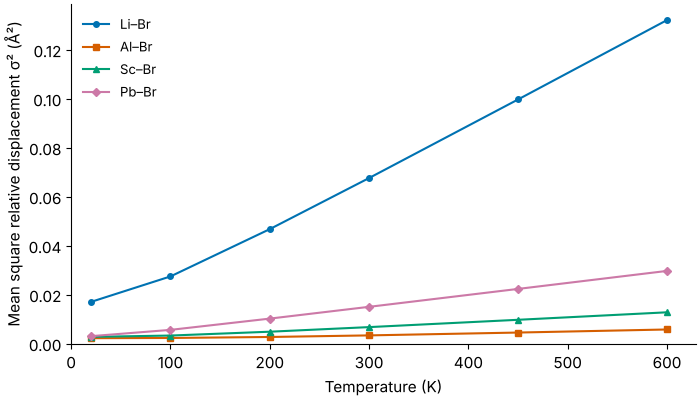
The mean σ² of each kind of near contact in F3. A stiff bond has a small value that rises slowly.

#### Pair distribution

Every pair within 13.5 Å adds a Gaussian of variance σ² at its distance. With ρᵢⱼ(r) the pairs of two elements per Å and per atom, each counted from both of its atoms, ρ the atoms per Å³ and w an element's weight, G(r) = Σ wᵢ·wⱼ·ρᵢⱼ(r)/(⟨w⟩²·r) − 4πr·ρ. Here ρ = 1/30.445. For X-rays w is taken as the atomic number, and for neutrons it is the natural element's scattering length in pymatgen's table. That length is negative for Li, whose pairs with the other elements give negative peaks. At 300 K, in 1/Å²:

| r (Å) | X-rays | neutrons |
| --- | --- | --- |
| 1.20 | −0.50 | −0.50 |
| 1.30 | −0.54 | −0.54 |
| 1.40 | −0.58 | −0.58 |
| 1.50 | −0.62 | −0.62 |
| 1.60 | −0.66 | −0.66 |
| 1.70 | −0.70 | −0.70 |
| 1.80 | −0.74 | −0.74 |
| 1.90 | −0.78 | −0.79 |
| 2.00 | −0.82 | −0.83 |
| 2.10 | −0.86 | −0.87 |
| 2.20 | −0.72 | −0.66 |
| 2.30 | −0.20 | 0.03 |
| 2.40 | −0.76 | −0.69 |
| 2.50 | −0.60 | 0.05 |
| 2.60 | −0.23 | 1.11 |
| 2.70 | −0.15 | 1.02 |
| 2.80 | 0.03 | 0.10 |
| 2.90 | 0.75 | −0.11 |
| 3.00 | 0.88 | −0.08 |
| 3.10 | 0.14 | −0.49 |
| 3.20 | −0.50 | −0.86 |
| 3.30 | −0.78 | −1.00 |
| 3.40 | −0.74 | −0.88 |
| 3.50 | −0.17 | −0.26 |
| 3.60 | 0.97 | 0.90 |
| 3.70 | 1.99 | 1.90 |
| 3.80 | 2.17 | 2.10 |
| 3.90 | 1.67 | 1.75 |
| 4.00 | 1.09 | 1.34 |
| 4.10 | 0.58 | 0.80 |
| 4.20 | 0.03 | 0.09 |
| 4.30 | −0.43 | −0.49 |
| 4.40 | −0.70 | −0.75 |
| 4.50 | −0.76 | −0.75 |
| 4.60 | −0.67 | −0.57 |
| 4.70 | −0.49 | −0.33 |
| 4.80 | −0.35 | −0.21 |
| 4.90 | −0.33 | −0.28 |
| 5.00 | −0.45 | −0.50 |
| 5.10 | −0.59 | −0.71 |
| 5.20 | −0.62 | −0.78 |
| 5.30 | −0.69 | −0.85 |
| 5.40 | −0.83 | −0.99 |
| 5.50 | −0.91 | −1.03 |
| 5.60 | −0.89 | −0.95 |
| 5.70 | −0.80 | −0.78 |
| 5.80 | −0.64 | −0.51 |
| 5.90 | −0.40 | −0.16 |
| 6.00 | −0.05 | 0.22 |
| 6.10 | 0.40 | 0.59 |
| 6.20 | 0.92 | 0.98 |
| 6.30 | 1.35 | 1.35 |
| 6.40 | 1.50 | 1.54 |
| 6.50 | 1.40 | 1.53 |
| 6.60 | 1.23 | 1.39 |
| 6.70 | 1.07 | 1.18 |
| 6.80 | 0.90 | 0.95 |
| 6.90 | 0.67 | 0.72 |
| 7.00 | 0.34 | 0.41 |
| 7.10 | −0.09 | −0.04 |
| 7.20 | −0.51 | −0.50 |
| 7.30 | −0.79 | −0.82 |
| 7.40 | −0.89 | −0.96 |
| 7.50 | −0.85 | −0.94 |
| 7.60 | −0.72 | −0.82 |
| 7.70 | −0.57 | −0.65 |
| 7.80 | −0.42 | −0.46 |
| 7.90 | −0.29 | −0.28 |
| 8.00 | −0.17 | −0.14 |

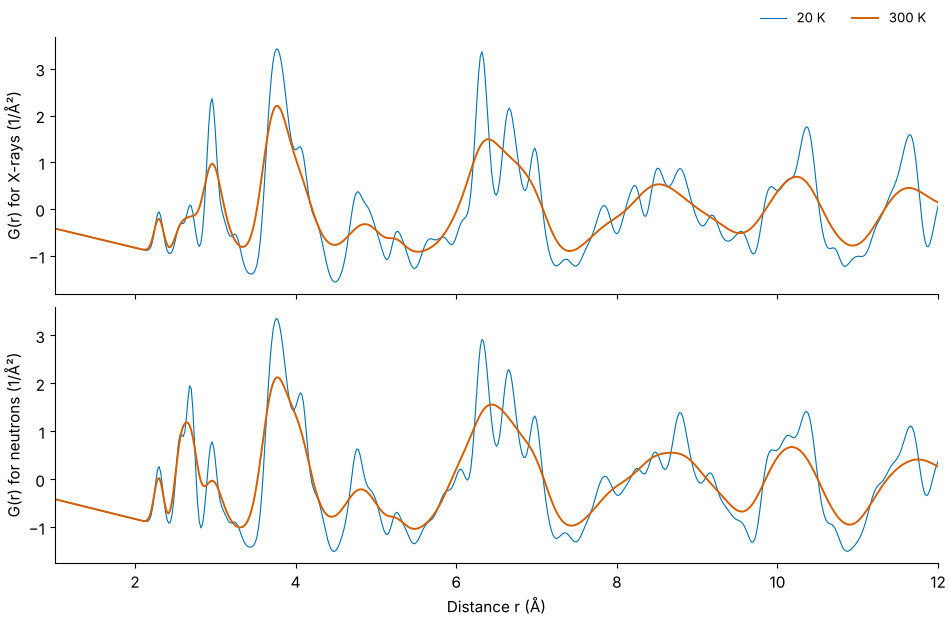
The reduced pair distribution function of F3 at 20 and 300 K, weighted for X-rays and for neutrons. The peaks' widths come from harmonic vibration alone, with no instrument's blur.

#### Kinetic energies and isotopes

An atom's kinetic energy K is half of its share of every mode's energy, and its mean force constant is its mass times its mean square angular frequency. K exceeds the classical 3kT/2 by an amount that, when hot, goes as the force constant over the mass, so among one element's sites the stiffest draws the heavy isotopes most. Modes too soft to count elsewhere are given their classical energy here. For a nominal isotope one unit heavier than the element's mean mass m, whether or not it has one, ln β = (K/kT − 3/2)/(m + 1), to first order in the mass. For the first site below at 300 K that is (42.211/25.852 − 1.5)/(6.94 + 1) = 16.73×10⁻³. Between two phases at equilibrium the difference of their 1000 ln β is the vibrational part of the fractionation, per thousand. In the heaviest elements the nucleus's size matters more.

| Element | Atoms | Nearest neighbour (Å) | K at 20 K (meV) | K at 300 K | K at 600 K | Force constant (N/m) | 1000 ln β at 300 K | At 600 K |
| --- | --- | --- | --- | --- | --- | --- | --- | --- |
| Li | 1 | 2.660 | 18.509 | 42.211 | 79.310 | 19 | 16.73 | 4.27 |
| Li | 1 | 2.716 | 18.437 | 41.839 | 79.109 | 17 | 14.91 | 3.78 |
| Al | 2 | 2.281 | 32.704 | 48.591 | 82.690 | 223 | 13.57 | 3.55 |
| Sc | 2 | 2.549 | 20.582 | 42.838 | 79.628 | 149 | 3.42 | 0.87 |
| Br | 2 | 2.281 | 9.606 | 40.070 | 78.219 | 85 | 0.62 | 0.16 |
| Br | 2 | 2.549 | 9.872 | 39.845 | 78.095 | 69 | 0.51 | 0.13 |
| Br | 2 | 2.691 | 9.699 | 39.712 | 78.026 | 60 | 0.45 | 0.11 |
| Br | 2 | 2.681 | 9.586 | 39.692 | 78.016 | 58 | 0.44 | 0.11 |
| Br | 2 | 2.296 | 9.615 | 40.066 | 78.216 | 84 | 0.62 | 0.16 |
| Br | 2 | 2.305 | 9.711 | 40.024 | 78.193 | 81 | 0.60 | 0.15 |
| Br | 2 | 2.695 | 10.495 | 39.891 | 78.117 | 71 | 0.53 | 0.13 |
| Br | 2 | 2.316 | 9.345 | 39.904 | 78.131 | 73 | 0.54 | 0.14 |
| Br | 2 | 2.567 | 9.564 | 39.792 | 78.068 | 65 | 0.48 | 0.12 |
| Pb | 2 | 2.910 | 5.956 | 39.165 | 77.751 | 64 | 0.07 | 0.02 |

### Limits

As a test, six supercells were drawn from the harmonic phonons' own distribution of displacements, with zero-point motion. This is the rms force that the harmonic constants miss in them, as a share of the whole, at the first of 100, 300 and 600 K where it passes 40%. A large share need not shift an element's mean frequency much.

| T (K) | All atoms of F3 | Li | Al | Sc | Br | Pb |
| --- | --- | --- | --- | --- | --- | --- |
| 100 | 20% | 43% | 17% | 16% | 22% | 20% |
| 300 | 48% | 89% | 29% | 28% | 47% | 34% |

The motion is harmonic, so the peaks are symmetric. These values have no error bar of their own. With the force constants interpolated between the supercell's own wave vectors, F3 has imaginary modes down to 0.28i THz, which are left out of any sum that meets them. At q = (−8/29, −1/29, −11/29) in the conventional cell's reciprocal axes, interpolation gives 0.28i THz, and a supercell that holds that wave vector gives 0.44 THz. So that mode is an artefact of the interpolation. In F3 48% of the rms force at 300 K isn't harmonic, so its values at that temperature and above are rough. For Li in F3 43% of the rms force isn't harmonic at 100 K, so that element's motion is rough from there. No separate long-range electric term is added to the phonons, so the splitting of longitudinal from transverse optical modes is missing at Γ and rough near it.

## Optical properties of LiScAlPbBr9 in polymorph F3

Values are for ordering F3-1 (P-1) alone. It stands for 100% of this polymorph's weight at 300 K, which includes any orderings that have no DFT of their own.

#### Set-up

The cell has 26 atoms, and these vectors in Å, which fix the axes x, y and z and all fractional coordinates: a₁ = (6.6817, -0.0037, 0.0048); a₂ = (-1.1750, 6.9130, -0.0069); a₃ = (-1.9319, -3.2008, 17.3587). The ground state is that of r²SCAN+rVV10 in VASP, at 600 eV on a 4×4×2 mesh, with 192 valence electrons.

```
       N       E                     dE             d eps       ncg     rms          rms(c)
DAV:   1    -0.433816076706E+03   -0.43382E+03   -0.46503E+00  6440   0.110E+01    0.254E+00
DAV:   2    -0.433831255568E+03   -0.15179E-01   -0.41620E-01  8232   0.414E+00    0.187E+00
DAV:   3    -0.433828338616E+03    0.29170E-02   -0.11999E-01  7120   0.162E+00    0.390E-01
DAV:   4    -0.433828350335E+03   -0.11720E-04   -0.24087E-02  7688   0.725E-01    0.303E-01
DAV:   5    -0.433827889697E+03    0.46064E-03   -0.29948E-03  7744   0.256E-01    0.218E-01
DAV:   6    -0.433827825356E+03    0.64342E-04   -0.97067E-04  7440   0.129E-01    0.496E-02
DAV:   7    -0.433827906039E+03   -0.80684E-04   -0.13545E-04  6936   0.677E-02    0.479E-02
DAV:   8    -0.433827923374E+03   -0.17334E-04   -0.16862E-05  4232   0.275E-02    0.193E-02
DAV:   9    -0.433827920433E+03    0.29405E-05   -0.56489E-06  3768   0.317E-02
   1 F= -.43382792E+03 E0= -.43382792E+03  d E =-.177366E-25
```

Its density was then held while many empty bands were found on other meshes. ε₂ is the sum of the squared dipoles of all the vertical transitions at each energy, integrated by tetrahedra, and ε₁ follows from it by the Kramers–Kronig relation. This treats electrons and holes as independent, so it has no excitons, no local fields and no transitions that need a phonon. These are the optical run's main settings.

```
ENCUT = 600
NBANDS = 324
ISMEAR = -5
SIGMA = 0.03
METAGGA = R2SCAN
LUSE_VDW = True
BPARAM = 11.95
CPARAM = 0.0093
ICHARG = 11
LOPTICS = True
OMEGAMAX = 120
NEDOS = 12001
CSHIFT = 1e-06
```

#### Convergence

On the 4×3×1 mesh VASP's real part begins with the static tensor:

```
  frequency dependent      REAL DIELECTRIC FUNCTION (independent particle, no local field effects) density-density
     E(ev)        X           Y           Z          XY          YZ          ZX
    0.000000    3.942160    4.206220    4.108661   -0.050833    0.023006    0.054421
```

On the 5×4×2 mesh VASP's real part begins with the static tensor:

```
  frequency dependent      REAL DIELECTRIC FUNCTION (independent particle, no local field effects) density-density
     E(ev)        X           Y           Z          XY          YZ          ZX
    0.000000    3.899131    4.051769    4.028933   -0.059022   -0.039168    0.046713
```

| Mesh | Distinct points | Bands | Complete to (eV) | Least direct gap (eV) | ε₁(0) along x | Along y | Along z | Mean |
| --- | --- | --- | --- | --- | --- | --- | --- | --- |
| 4×3×1 | 7 | 336 | 25.4 | 3.514 | 3.942 | 4.206 | 4.109 | 4.086 |
| 5×4×2 | 22 | 336 | 25.31 | 3.498 | 3.899 | 4.052 | 4.029 | 3.993 |

A run is complete up to its top band's lowest level, measured from the valence top. VASP rounds the number of bands up to suit its processors, so two meshes can have unlike numbers. The finer mesh is the one used from here on. As a check, the static limit was also summed directly from the dipoles at the mesh's points, as ε = 1 + (8π e²/V) Σ w r²/ΔE, where r² is the squared dipole as a mean over x, y and z, with e² = 14.400 eV Å, V = 801.67 Å³ and w each point's weight with its spins. That gives 3.989, against 3.993 from VASP. Up to 23 eV, where both runs are complete, this sum is 3.949 on the coarser mesh and 3.948 on the finer. The table shows how this sum and the oscillator strengths build up with the transitions' energy.

| Up to (eV) | ε₁(0) so far | Electrons' worth of strength |
| --- | --- | --- |
| 4 | 1.136 | 1.12 |
| 5 | 1.430 | 4.66 |
| 6 | 2.057 | 15.62 |
| 7 | 2.346 | 22.57 |
| 8 | 2.564 | 29.71 |
| 9 | 2.822 | 40.63 |
| 10 | 3.091 | 54.76 |
| 11 | 3.328 | 69.92 |
| 12 | 3.525 | 85.01 |
| 14 | 3.730 | 104.70 |
| 16 | 3.822 | 116.50 |
| 18 | 3.876 | 125.55 |
| 20 | 3.912 | 133.08 |
| 22 | 3.940 | 140.34 |
| 24 | 3.953 | 144.26 |
| 26 | 3.962 | 147.31 |
| 28 | 3.965 | 148.80 |
| 30 | 3.967 | 149.38 |
| all | 3.989 | 165.95 |

A complete set of bands would give about the cell's 192 electrons, so 26 are missing, all in transitions above 25.31 eV. One electron's strength at the energy ΔE adds (4π e² ħ²/mV)/ΔE² = 1.72 eV²/ΔE² to the static permittivity. So the permittivity here is too low, by at most 26 × 1.72/25.31² = 0.07, and by less as far as those transitions lie higher.

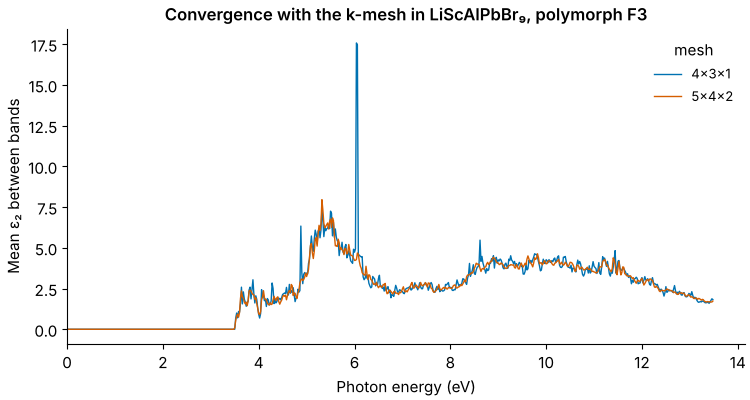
The mean ε₂ of transitions between bands on each k-mesh, as calculated, with no shift and no further smoothing.

#### The gap

The band edges were sought on the finer mesh and in a further run at the held density, at Γ and at the band edges' own points. These are VASP's levels in eV round the gap, where the edges and the least direct gap lie.

```
 k-point     2 :       0.0000    0.0000   -0.5000
  band No.  band energies     occupation
     95      -0.4576      2.00000
     96      -0.3248      2.00000
     97       3.1938      0.00000
     98       3.1999      0.00000
 k-point     3 :       0.5000    0.5000    0.5000
  band No.  band energies     occupation
     95      -0.5742      2.00000
     96      -0.4647      2.00000
     97       3.0671      0.00000
     98       3.1622      0.00000
 k-point     1 :       0.2000    0.2500    0.5000
  band No.  band energies     occupation
     95      -0.4333      2.00000
     96      -0.3747      2.00000
     97       3.1230      0.00000
     98       3.2053      0.00000
```

So r²SCAN+rVV10 has the valence top at (0, 0, -0.5) and the conduction bottom at (0.5, 0.5, 0.5), and its gap is 3.0671 − (-0.3248) = 3.392 eV. The least direct gap is 3.498 eV, at (0.2, 0.25, 0.5).

A semilocal functional tends to make gaps too narrow, so the levels were calculated again in the hybrid HSE06. A gap needs fewer k-points than a spectrum does. It was run at 500 eV on a 2×2×1 mesh, with the band edges' own points added at no weight where the mesh lacks them. r²SCAN was run first with the same settings and no rVV10, to give the starting orbitals and a gap to compare with.

```
 k-point     5 :       0.0000    0.0000   -0.5000
  band No.  band energies     occupation
     95      -0.4507      2.00000
     96      -0.3206      2.00000
     97       3.2079      0.00000
     98       3.2132      0.00000
 k-point     6 :       0.5000    0.5000    0.5000
  band No.  band energies     occupation
     95      -0.5668      2.00000
     96      -0.4581      2.00000
     97       3.0826      0.00000
     98       3.1777      0.00000
```

Its gap is 3.0826 − (-0.3206) = 3.403 eV, and its least direct gap among these few points 3.529 eV. The hybrid then took these settings and cycles.

```
ENCUT = 500
NBANDS = 120
GGA = PE
LHFCALC = True
HFSCREEN = 0.20787
PRECFOCK = Fast
```

```
       N       E                     dE             d eps       ncg     rms          rms(c)
DAV:   1    -0.123859527822E+03   -0.12386E+03   -0.75112E+00  2416   0.245E+01    0.782E+00
DAV:   2    -0.123815778869E+03    0.43749E-01   -0.28462E-01  2432   0.327E+00    0.722E+00
DAV:   3    -0.123760119226E+03    0.55660E-01   -0.81627E-02  2416   0.233E+00    0.572E+00
DAV:   4    -0.123742412619E+03    0.17707E-01   -0.32279E-02  2352   0.143E+00    0.449E+00
DAV:   5    -0.123736368786E+03    0.60438E-02   -0.92224E-03  1704   0.787E-01    0.342E+00
DAV:   6    -0.123734176214E+03    0.21926E-02   -0.48407E-03  1728   0.470E-01    0.257E+00
DAV:   7    -0.123733373821E+03    0.80239E-03   -0.15774E-03  1224   0.296E-01    0.191E+00
DAV:   8    -0.123733064780E+03    0.30904E-03   -0.75096E-04   992   0.219E-01    0.143E+00
DAV:   9    -0.123732933052E+03    0.13173E-03   -0.34476E-04   864   0.189E-01
   1 F= -.12373293E+03 E0= -.12373293E+03  d E =-.452422E-42
```

These are its levels at every point that was run.

```
 k-point     1 :       0.0000    0.0000    0.0000
  band No.  band energies     occupation
     95      -0.8256      2.00000
     96      -0.7154      2.00000
     97       3.6784      0.00000
     98       3.7635      0.00000
 k-point     2 :       0.5000    0.0000    0.0000
  band No.  band energies     occupation
     95      -0.8807      2.00000
     96      -0.7565      2.00000
     97       3.6680      0.00000
     98       3.7017      0.00000
 k-point     3 :       0.0000    0.5000    0.0000
  band No.  band energies     occupation
     95      -0.8643      2.00000
     96      -0.8540      2.00000
     97       3.5875      0.00000
     98       3.7652      0.00000
 k-point     4 :       0.5000    0.5000    0.0000
  band No.  band energies     occupation
     95      -0.9542      2.00000
     96      -0.8831      2.00000
     97       3.5895      0.00000
     98       3.6818      0.00000
 k-point     5 :       0.0000    0.0000   -0.5000
  band No.  band energies     occupation
     95      -0.8672      2.00000
     96      -0.6787      2.00000
     97       3.7089      0.00000
     98       3.7415      0.00000
 k-point     6 :       0.5000    0.5000    0.5000
  band No.  band energies     occupation
     95      -0.9790      2.00000
     96      -0.8637      2.00000
     97       3.5862      0.00000
     98       3.6831      0.00000
```

The valence top lies at (0, 0, -0.5) and the conduction bottom at (0.5, 0.5, 0.5), so the gap is 3.5862 − (-0.6787) = 4.265 eV. Among these points the least direct gap is 4.388 eV, at (0, 0, -0.5). At the same settings the hybrid thus changes the gap by +0.862 eV. Those settings, with no rVV10, a lower cutoff and fewer points, take the gap from r²SCAN+rVV10's 3.392 to 3.403 eV, which no error bar here covers. Against the gap of the spectrum's own bands, HSE06's lies 4.2649 − 3.3919 = 0.8730 eV higher. Moving all their empty levels up by that puts their least direct gap at 3.498 + 0.873 = 4.37 eV.

For an error bar both were run again on a 1×1×1 mesh. First r²SCAN, then HSE06:

```
 k-point     2 :       0.0000    0.0000   -0.5000
  band No.  band energies     occupation
     95      -0.4596      2.00000
     96      -0.3232      2.00000
     97       3.1780      0.00000
     98       3.1793      0.00000
 k-point     3 :       0.5000    0.5000    0.5000
  band No.  band energies     occupation
     95      -0.5757      2.00000
     96      -0.4692      2.00000
     97       3.0514      0.00000
     98       3.1534      0.00000
```

```
 k-point     1 :       0.0000    0.0000    0.0000
  band No.  band energies     occupation
     95      -0.8784      2.00000
     96      -0.7623      2.00000
     97       3.6773      0.00000
     98       3.7505      0.00000
 k-point     3 :       0.5000    0.5000    0.5000
  band No.  band energies     occupation
     95      -0.8890      2.00000
     96      -0.7755      2.00000
     97       3.5546      0.00000
     98       3.6553      0.00000
```

Here the gaps are 3.0514 − (-0.3232) = 3.375 eV and 3.5546 − (-0.7623) = 4.317 eV, so the hybrid's change is +0.942 eV. HSE06's gaps on the two meshes differ by |4.2649 − 4.3169| = 0.0520 eV.

Heavy atoms' orbitals make up part of the band edges, so r²SCAN was also run with spinors and spin–orbit coupling, self-consistently on a 2×2×1 mesh with the band edges' own points added. Without the coupling it gave edges that are already printed above. These are the edges with it, where each level holds one electron.

```
 k-point     5 :       0.0000    0.0000   -0.5000
  band No.  band energies     occupation
    189      -0.4211      1.00000
    190      -0.4211      1.00000
    191      -0.2603      1.00000
    192      -0.2603      1.00000
    193       3.0886      0.00000
    194       3.0886      0.00000
    195       3.1125      0.00000
    196       3.1125      0.00000
 k-point     3 :       0.0000    0.5000    0.0000
  band No.  band energies     occupation
    189      -0.4136      1.00000
    190      -0.4136      1.00000
    191      -0.4113      1.00000
    192      -0.4113      1.00000
    193       3.0030      0.00000
    194       3.0030      0.00000
    195       3.1103      0.00000
    196       3.1103      0.00000
```

The gap goes from 3.0826 − (-0.3206) = 3.403 eV to 3.0030 − (-0.2603) = 3.263 eV, a change of -0.140 eV. Added to HSE06's gap, that gives 4.12 eV. The spectrum below leaves the coupling out.

#### Which transitions are allowed

A transition's oscillator strength along an axis is f = ΔE |r|² / (ħ²/2m), with r the dipole between its two states, read from VASP's file WAVEDER. It is added up over degenerate levels, for one spin. ħ²/2m is 3.810 eV Å². Here and below, physical constants are CODATA's. V1 is the highest filled band and C1 the lowest empty one. Here a transition counts as allowed if f reaches 0.05 along some axis, as forbidden if it stays under 0.001, and as weak in between. These are the lowest at the points of the further run, among those from at most the 11 highest filled bands to at most the 7 lowest empty ones, with r²SCAN+rVV10's own energies.

At (0.2, 0.25, 0.5):

| ΔE (eV) | From | To | r² along x, y, z (Å²) | f along x | f along y | f along z | Kind |
| --- | --- | --- | --- | --- | --- | --- | --- |
| 3.498 | V1 (Br p 88% and Pb s 11%) | C1 (Sc d 89%) | 0.0126, 0.1471, 0.0278 | 0.0116 | 0.1351 | 0.0255 | allowed |
| 3.556 | V2 (Br p 83% and Pb s 14%) | C1 (Sc d 89%) | 0.0000, 0.0645, 0.0061 | 0.0000 | 0.0602 | 0.0057 | allowed |
| 3.580 | V1 (Br p 88% and Pb s 11%) | C2 (Sc d 87%) | 0.0172, 0.0021, 0.0047 | 0.0161 | 0.0020 | 0.0044 | weak |
| 3.597 | V1 (Br p 88% and Pb s 11%) | C3 (Sc d 89%) | 0.0342, 0.0503, 0.0013 | 0.0323 | 0.0474 | 0.0013 | weak |
| 3.629 | V1 (Br p 88% and Pb s 11%) | C4 (Sc d 89%) | 0.0056, 0.0352, 0.0889 | 0.0053 | 0.0335 | 0.0847 | allowed |
| 3.639 | V2 (Br p 83% and Pb s 14%) | C2 (Sc d 87%) | 0.0026, 0.1358, 0.0016 | 0.0025 | 0.1297 | 0.0016 | allowed |
| 3.656 | V2 (Br p 83% and Pb s 14%) | C3 (Sc d 89%) | 0.0544, 0.0955, 0.0120 | 0.0522 | 0.0916 | 0.0115 | allowed |
| 3.687 | V2 (Br p 83% and Pb s 14%) | C4 (Sc d 89%) | 0.0001, 0.0675, 0.0213 | 0.0001 | 0.0654 | 0.0206 | allowed |
| 3.694 | V3 (Br p 92%) | C1 (Sc d 89%) | 0.0000, 0.0005, 0.0193 | 0.0000 | 0.0005 | 0.0187 | weak |
| 3.745 | V4 (Br p 99%) | C1 (Sc d 89%) | 0.0020, 0.0031, 0.0001 | 0.0020 | 0.0030 | 0.0001 | weak |
| 3.770 | V1 (Br p 88% and Pb s 11%) | C5 (Sc d 88%) | 0.0628, 0.0850, 0.0022 | 0.0622 | 0.0842 | 0.0021 | allowed |
| 3.776 | V3 (Br p 92%) | C2 (Sc d 87%) | 0.0053, 0.0565, 0.0029 | 0.0052 | 0.0560 | 0.0029 | allowed |

At (0, 0, -0.5):

| ΔE (eV) | From | To | r² along x, y, z (Å²) | f along x | f along y | f along z | Kind |
| --- | --- | --- | --- | --- | --- | --- | --- |
| 3.519 | V1 (Br p 85% and Pb s 13%) | C1 (Sc d 87%) | 0.0566, 0.1272, 0.0039 | 0.0523 | 0.1174 | 0.0036 | allowed |
| 3.525 | V1 (Br p 85% and Pb s 13%) | C2 (Sc d 88%) | 0.0000, 0.0000, 0.0000 | 0.0000 | 0.0000 | 0.0000 | forbidden |
| 3.585 | V1 (Br p 85% and Pb s 13%) | C3 (Sc d 90%) | 0.0000, 0.0000, 0.0000 | 0.0000 | 0.0000 | 0.0000 | forbidden |
| 3.589 | V1 (Br p 85% and Pb s 13%) | C4 (Sc d 91%) | 0.0008, 0.2261, 0.0189 | 0.0008 | 0.2130 | 0.0178 | allowed |
| 3.651 | V2 (Br p 94%) | C1 (Sc d 87%) | 0.0000, 0.0000, 0.0000 | 0.0000 | 0.0000 | 0.0000 | forbidden |
| 3.657 | V2 (Br p 94%) | C2 (Sc d 88%) | 0.0138, 0.0169, 0.0858 | 0.0132 | 0.0163 | 0.0824 | allowed |
| 3.699 | V1 (Br p 85% and Pb s 13%) | C5 (Sc d 91%) | 0.0766, 0.0005, 0.0275 | 0.0743 | 0.0005 | 0.0267 | allowed |
| 3.718 | V2 (Br p 94%) | C3 (Sc d 90%) | 0.0844, 0.0467, 0.0022 | 0.0823 | 0.0456 | 0.0021 | allowed |
| 3.722 | V2 (Br p 94%) | C4 (Sc d 91%) | 0.0000, 0.0000, 0.0000 | 0.0000 | 0.0000 | 0.0000 | forbidden |
| 3.738 | V3 (Br p 97%) | C1 (Sc d 87%) | 0.0851, 0.0054, 0.0190 | 0.0835 | 0.0053 | 0.0186 | allowed |
| 3.744 | V3 (Br p 97%) | C2 (Sc d 88%) | 0.0000, 0.0000, 0.0000 | 0.0000 | 0.0000 | 0.0000 | forbidden |
| 3.805 | V3 (Br p 97%) | C3 (Sc d 90%) | 0.0000, 0.0000, 0.0000 | 0.0000 | 0.0000 | 0.0000 | forbidden |

At (0.5, 0.5, 0.5):

| ΔE (eV) | From | To | r² along x, y, z (Å²) | f along x | f along y | f along z | Kind |
| --- | --- | --- | --- | --- | --- | --- | --- |
| 3.532 | V1 (Br p 90%) | C1 (Sc d 89%) | 0.0000, 0.1194, 0.0000 | 0.0000 | 0.1107 | 0.0000 | allowed |
| 3.627 | V1 (Br p 90%) | C2 (Sc d 88%) | 0.0000, 0.0000, 0.0000 | 0.0000 | 0.0000 | 0.0000 | forbidden |
| 3.641 | V2 (Br p 90%) | C1 (Sc d 89%) | 0.0000, 0.0000, 0.0000 | 0.0000 | 0.0000 | 0.0000 | forbidden |
| 3.650 | V1 (Br p 90%) | C3 (Sc d 86%) | 0.0097, 0.0144, 0.0787 | 0.0093 | 0.0138 | 0.0754 | allowed |
| 3.675 | V1 (Br p 90%) | C4 (Sc d 87%) | 0.0000, 0.0000, 0.0000 | 0.0000 | 0.0000 | 0.0000 | forbidden |
| 3.736 | V2 (Br p 90%) | C2 (Sc d 88%) | 0.1542, 0.0106, 0.0051 | 0.1512 | 0.0104 | 0.0050 | allowed |
| 3.760 | V2 (Br p 90%) | C3 (Sc d 86%) | 0.0000, 0.0000, 0.0000 | 0.0000 | 0.0000 | 0.0000 | forbidden |
| 3.768 | V3 (Br p 92%) | C1 (Sc d 89%) | 0.0159, 0.1038, 0.0002 | 0.0157 | 0.1027 | 0.0001 | allowed |
| 3.785 | V2 (Br p 90%) | C4 (Sc d 87%) | 0.0496, 0.0001, 0.0155 | 0.0493 | 0.0001 | 0.0154 | weak |
| 3.799 | V1 (Br p 90%) | C5 (Sc d 87%) | 0.0000, 0.0000, 0.0000 | 0.0000 | 0.0000 | 0.0000 | forbidden |
| 3.863 | V3 (Br p 92%) | C2 (Sc d 88%) | 0.0000, 0.0000, 0.0000 | 0.0000 | 0.0000 | 0.0000 | forbidden |
| 3.886 | V3 (Br p 92%) | C3 (Sc d 86%) | 0.0009, 0.0094, 0.0988 | 0.0009 | 0.0096 | 0.1007 | allowed |

At Γ:

| ΔE (eV) | From | To | r² along x, y, z (Å²) | f along x | f along y | f along z | Kind |
| --- | --- | --- | --- | --- | --- | --- | --- |
| 3.542 | V1 (Br p 85% and Pb s 13%) | C1 (Sc d 86%) | 0.0483, 0.1093, 0.0120 | 0.0449 | 0.1016 | 0.0111 | allowed |
| 3.574 | V1 (Br p 85% and Pb s 13%) | C2 (Sc d 89%) | 0.0000, 0.0000, 0.0000 | 0.0000 | 0.0000 | 0.0000 | forbidden |
| 3.598 | V2 (Br p 93%) | C1 (Sc d 86%) | 0.0000, 0.0000, 0.0000 | 0.0000 | 0.0000 | 0.0000 | forbidden |
| 3.623 | V1 (Br p 85% and Pb s 13%) | C3 (Sc d 90%) | 0.0000, 0.0000, 0.0000 | 0.0000 | 0.0000 | 0.0000 | forbidden |
| 3.626 | V1 (Br p 85% and Pb s 13%) | C4 (Sc d 91%) | 0.0000, 0.2562, 0.0160 | 0.0000 | 0.2438 | 0.0153 | allowed |
| 3.630 | V2 (Br p 93%) | C2 (Sc d 89%) | 0.0175, 0.0088, 0.1033 | 0.0167 | 0.0084 | 0.0984 | allowed |
| 3.679 | V2 (Br p 93%) | C3 (Sc d 90%) | 0.0793, 0.0597, 0.0010 | 0.0766 | 0.0576 | 0.0010 | allowed |
| 3.682 | V2 (Br p 93%) | C4 (Sc d 91%) | 0.0000, 0.0000, 0.0000 | 0.0000 | 0.0000 | 0.0000 | forbidden |
| 3.724 | V3 (Br p 96%) | C1 (Sc d 86%) | 0.0680, 0.0098, 0.0027 | 0.0664 | 0.0096 | 0.0027 | allowed |
| 3.735 | V1 (Br p 85% and Pb s 13%) | C5 (Sc d 91%) | 0.0906, 0.0003, 0.0239 | 0.0888 | 0.0003 | 0.0234 | allowed |
| 3.756 | V3 (Br p 96%) | C2 (Sc d 89%) | 0.0000, 0.0000, 0.0000 | 0.0000 | 0.0000 | 0.0000 | forbidden |
| 3.791 | V2 (Br p 93%) | C5 (Sc d 91%) | 0.0000, 0.0000, 0.0000 | 0.0000 | 0.0000 | 0.0000 | forbidden |

The lowest transition, at (0.2, 0.25, 0.5), goes from Br p 88% and Pb s 11% to Sc d 89%. It is allowed, with f = 0.135 along y.

#### The spectrum

These are rows of VASP's imaginary part, every 0.1 eV and then every 0.5, on the 5×4×2 mesh, from just under the gap, before any shift.

```
  frequency dependent IMAGINARY DIELECTRIC FUNCTION (independent particle, no local field effects) density-density
     E(ev)      X         Y         Z        XY        YZ        ZX
    3.200000    0.000000    0.000000    0.000000    0.000000    0.000000    0.000000
    3.300000    0.000000    0.000000    0.000000    0.000000    0.000000    0.000000
    3.400000    0.000000    0.000000    0.000000    0.000000    0.000000    0.000000
    3.500000    0.001512    0.030389    0.005951    0.002805    0.009735    0.001878
    3.600000    0.557007    1.876565    0.442013   -0.315269    0.126876    0.172305
    3.700000    0.993839    2.993793    0.940953   -0.651167   -0.025666    0.351684
    3.800000    1.671697    2.332456    3.241848   -1.148119   -0.929697    0.873669
    3.900000    2.064160    2.889520    1.163181   -1.223115   -0.353493    0.156718
    4.000000    0.861103    0.745736    1.263160   -0.366961    0.278043   -0.144494
    4.100000    2.152513    1.276515    4.129693   -0.341198    0.541538    1.010985
    4.200000    0.989886    1.716683    1.937816   -0.070429    0.199245    0.352276
    4.300000    1.739829    1.878819    1.897166    0.442280    0.198181    0.271839
    4.400000    2.591790    1.582880    1.661100   -0.511668    0.324470    0.228648
    4.500000    2.566533    1.576759    1.772427   -0.308881    0.295538   -0.437863
    4.600000    2.588199    1.979346    1.621356    0.128296    0.390851   -0.024005
    4.700000    3.229339    2.640604    2.828421    0.317540    0.824965    0.687472
    4.800000    1.956956    1.681726    1.829958    0.087890    0.213484    0.036739
    4.900000    3.021341    2.911193    3.478001   -0.365830    0.278701    0.410224
    5.000000    2.854170    3.012215    3.782718   -0.093413   -0.091578    0.413570
    5.100000    4.587851    4.238522    7.205444   -0.217055   -0.081721   -0.136320
    5.200000    4.325983    5.891914    6.901628   -0.604975   -1.643959    0.458724
    5.300000    4.466005    7.656415    6.298382    0.832851   -2.256484    0.116674
    5.400000    4.397235    8.294353    6.341359    0.089308   -2.710691    0.175921
    5.500000    5.125678    8.314632    7.335463    0.697897   -2.717345    0.110293
    5.600000    4.157397    5.511764    5.351200    0.497767   -0.533736    0.282219
    5.700000    4.503532    4.273941    5.410450   -0.055118   -0.228259   -0.514884
    5.800000    4.736889    4.571536    5.799137    0.013578   -0.071682    0.341812
    5.900000    4.981560    4.770864    4.590024   -0.183075    0.485512   -0.133734
    6.000000    3.853025    4.428062    4.481827   -0.347978    0.319481   -0.051220
    6.100000    4.153655    3.473665    4.786410    0.200013    0.239748    0.175584
    6.200000    3.152024    3.395255    3.289617    0.221531    0.178818   -0.051316
    6.300000    2.916226    4.177605    3.339574    0.068329   -0.547172   -0.168483
    6.400000    2.433763    3.116789    2.554363    0.318699   -0.367692   -0.015202
    6.500000    2.255240    3.321307    2.019927    0.444878    0.231699    0.154734
    6.600000    2.678920    3.373203    2.179669    0.351443    0.037496    0.299732
    6.700000    2.109071    2.782962    1.656717    0.342835    0.032269    0.166878
    6.800000    2.198518    2.444173    1.743176   -0.020121    0.161424    0.116692
    6.900000    2.598840    1.901598    2.136842   -0.142961    0.260847    0.222092
    7.000000    2.812408    2.267398    2.309872   -0.146113    0.495693    0.100154
    7.100000    2.731266    2.145359    1.975552   -0.190711    0.350184   -0.107618
    7.200000    3.329679    2.676319    2.713760   -0.185972    0.253835    0.098646
    7.300000    2.786882    2.278126    2.721918   -0.346417    0.373044   -0.274655
    7.400000    2.628922    2.440584    2.863884   -0.086676    0.233143   -0.059800
    7.500000    2.767934    2.489952    3.031659    0.073330    0.266949    0.143499
    7.600000    2.564391    2.416408    2.479188   -0.095858    0.152129   -0.085482
    7.700000    2.023138    2.227913    2.785597   -0.206159    0.035435   -0.027286
    7.800000    2.405403    2.483850    2.387830   -0.058189   -0.019007    0.055666
    7.900000    2.564021    2.403441    2.934695   -0.053984   -0.178859   -0.038395
    8.000000    2.442659    2.441126    2.724245   -0.103371   -0.327735   -0.217345
    8.100000    2.621098    2.942242    2.805363   -0.235788   -0.262501    0.049214
    8.200000    2.613570    2.605083    2.742100   -0.307337   -0.239377    0.017004
    8.300000    3.215358    2.916940    3.073175   -0.351478    0.046700   -0.006769
    8.400000    3.648967    3.086308    3.303407   -0.278982   -0.064693    0.156323
    8.500000    4.248083    3.658855    3.334783    0.112610   -0.363443   -0.154787
    8.600000    4.129520    4.161049    3.702706    0.088740   -0.308429   -0.345749
    8.700000    3.707064    3.682706    3.537087   -0.413377    0.089354    0.035633
    8.800000    4.313738    3.894702    3.594714   -0.353681    0.042347    0.147110
    8.900000    5.711487    4.012066    3.621022   -0.985940    0.324418    0.317845
    9.000000    3.820979    4.032874    4.376504   -0.465977    0.709822   -0.027483
    9.100000    3.979395    3.697466    4.197550   -0.493465    0.168268    0.062683
    9.200000    3.884458    3.616176    3.956578   -0.730489   -0.171662   -0.224049
    9.300000    4.118263    3.754836    3.916632   -0.566724    0.128947   -0.030571
    9.400000    3.954197    3.653163    4.055207   -0.312760    0.263085   -0.295803
    9.500000    3.937240    3.560961    4.198544   -0.125172    0.217913   -0.103474
    9.600000    4.149334    4.525452    4.294231   -0.064828    0.088024   -0.089203
    9.700000    3.495783    4.093123    4.353326   -0.089114    0.223433    0.027551
    9.800000    4.092857    4.271131    4.609628   -0.496034    0.080261   -0.138048
    9.900000    3.907280    4.340046    4.176995    0.125828    0.093780   -0.138054
   10.000000    3.814454    4.119464    4.108046    0.055738    0.196973   -0.047011
   10.100000    4.147568    4.053987    4.422438   -0.087564    0.109666   -0.058277
   10.200000    4.279744    3.936572    4.082273   -0.117781    0.280697   -0.154304
   10.300000    4.100662    3.924497    3.883884    0.329049   -0.057649    0.111357
   10.400000    4.216921    4.092923    4.149914    0.134912    0.087360   -0.165796
   10.500000    4.046824    4.187376    4.103230    0.067489    0.506531   -0.126617
   10.600000    3.604732    3.433736    3.591567   -0.074066    0.355225   -0.260318
   10.700000    3.679426    3.474511    3.834633    0.228008    0.183053   -0.212350
   10.800000    4.057903    3.243066    3.482752    0.097583    0.047973   -0.307251
   10.900000    3.870944    3.540538    3.614697    0.172882   -0.006341   -0.014085
   11.000000    3.630904    3.440165    3.376829    0.248780    0.166214   -0.032001
   11.100000    3.849898    3.598036    3.497924    0.384049    0.131663    0.020731
   11.200000    4.988418    3.985653    3.567625    0.074702    0.297088   -0.492037
   11.300000    4.202123    3.543117    3.567841    0.140377    0.139875   -0.208834
   11.400000    6.063316    3.491355    4.102994   -0.158616    0.491772   -0.960960
   11.500000    4.189515    3.530225    3.696236    0.319653    0.481492    0.250111
   11.600000    3.615146    3.685964    4.250464    0.646426    0.597860    0.403765
   11.700000    3.255443    3.455925    3.223683    0.218313   -0.212988    0.005710
   11.800000    3.097155    3.213966    2.931275    0.110313    0.118914    0.058079
   11.900000    2.925821    3.123376    2.851247    0.258488   -0.037850   -0.162423
   12.000000    3.456194    3.090595    2.923391    0.292359   -0.180157    0.075045
   12.100000    2.845286    3.510319    2.837518    0.510606   -0.320642   -0.131811
   12.200000    2.558123    3.574502    2.804092    0.250542   -0.434353   -0.056876
   12.300000    2.677673    2.868539    2.425211    0.134829   -0.098518    0.025229
   12.400000    2.410072    2.521659    2.303631    0.185813   -0.116703    0.033133
   12.500000    2.465849    2.369363    2.420015    0.035411   -0.024780   -0.120926
   12.600000    2.301126    2.356778    2.450781   -0.014140   -0.094669   -0.003078
   12.700000    2.219594    2.242073    2.353942   -0.026013   -0.032697   -0.065364
   12.800000    2.317270    2.025486    2.249535   -0.031861   -0.094160    0.091835
   12.900000    2.188959    1.947941    2.084323    0.059415   -0.056198    0.079136
   13.000000    1.965899    2.073279    2.115155   -0.034105   -0.090381   -0.076046
   13.100000    1.786131    1.758119    2.117740    0.005175    0.004940   -0.048302
   13.200000    1.874624    1.820139    1.941222   -0.022551   -0.163618    0.108268
   13.300000    1.832878    1.710765    1.628626   -0.100879   -0.013745    0.027779
   13.400000    1.718135    1.668596    1.627514   -0.083632   -0.070425    0.073766
   13.500000    1.708233    1.755505    1.688008   -0.033632   -0.092464    0.098145
   14.000000    1.478923    1.390492    1.369526    0.018329    0.014389   -0.037333
   14.500000    1.338503    1.226658    1.238311   -0.039554   -0.049182    0.007717
   15.000000    1.142556    1.045243    1.086224   -0.030464   -0.011262   -0.017492
   15.500000    0.921864    0.888387    0.929240   -0.012226   -0.018070    0.004077
   16.000000    0.829469    0.786300    0.827259    0.007663    0.012533    0.006553
   16.500000    0.718274    0.761958    0.757748    0.015988   -0.008714    0.024329
   17.000000    0.752649    0.811186    0.705140    0.038303   -0.014255   -0.000114
   17.500000    0.732114    0.742043    0.681590   -0.062079   -0.013510    0.040812
   18.000000    0.608639    0.585581    0.625698   -0.003446   -0.013465    0.013891
   18.500000    0.610102    0.599919    0.607294    0.006404   -0.011448   -0.006416
   19.000000    0.525554    0.556123    0.538232    0.003009   -0.020465    0.022390
   19.500000    0.470563    0.480148    0.456909    0.015673   -0.021121    0.010351
   20.000000    0.474588    0.470140    0.460175   -0.004755    0.012984   -0.005618
   20.500000    0.471164    0.434004    0.485461   -0.014076    0.029897    0.021630
   21.000000    0.488123    0.472842    0.514592   -0.022292    0.005948   -0.009467
   21.500000    0.345584    0.325358    0.318547    0.013969    0.009234    0.006581
   22.000000    0.297203    0.288161    0.298405    0.011268   -0.001447    0.005099
   22.500000    0.261019    0.246450    0.227737    0.008944   -0.002971   -0.001166
   23.000000    0.223676    0.223084    0.210265    0.009508    0.007935   -0.001435
   23.500000    0.204804    0.203087    0.205716    0.006086    0.005870    0.005332
   24.000000    0.189998    0.199924    0.193010   -0.001735    0.004018   -0.002116
```

Every transition under 30 eV was moved up by the 0.873 eV that brings the gap to HSE06's, with its dipole kept, and ε₁ was found again. That takes the mean static permittivity from 3.99 to 3.67, with principal values from 3.57 to 3.77.

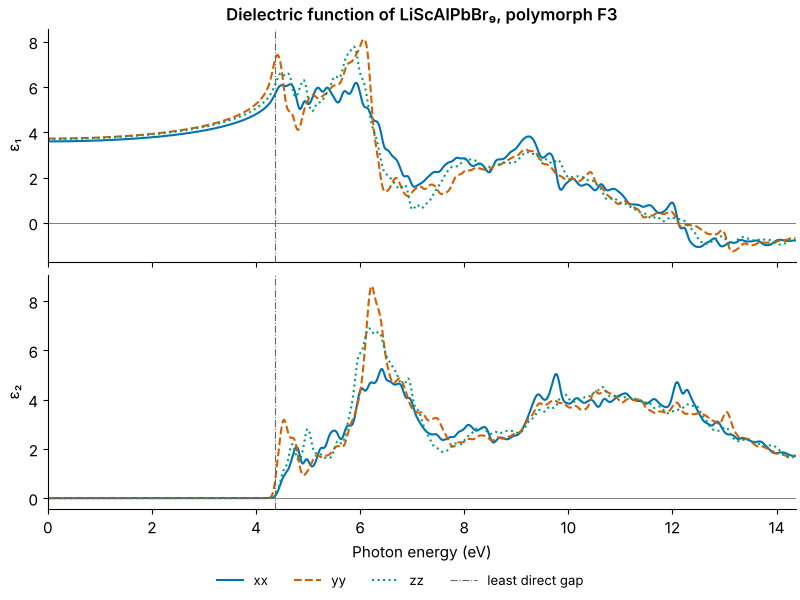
The real (top) and imaginary (bottom) diagonal parts of the dielectric tensor from independent transitions in r²SCAN+rVV10, moved up by 0.87 eV to HSE06's gap, smoothed by 0.05 eV.

The table gives the tensor that results, in the axes above, each value as a mean over 0.02 eV. The complex index is n + ik = √ε, the absorption coefficient is α = 4πk/λ, and the reflectance face on is |(√ε − 1)/(√ε + 1)|². In the table n, k and α are those of the mean of the tensor's diagonal, and R is the mean over its three principal polarisations.

| Energy (eV) | ε₁ xx | ε₁ yy | ε₁ zz | ε₁ xy | ε₁ xz | ε₁ yz | ε₂ xx | ε₂ yy | ε₂ zz | ε₂ xy | ε₂ xz | ε₂ yz | n | k | α (1/µm) | R (%) |
| --- | --- | --- | --- | --- | --- | --- | --- | --- | --- | --- | --- | --- | --- | --- | --- | --- |
| 0.0 | 3.60 | 3.72 | 3.70 | -0.05 | 0.04 | -0.03 | 0.00 | 0.00 | 0.00 | 0.00 | 0.00 | 0.00 | 1.916 | 0.000 | 0.00 | 9.9 |
| 0.5 | 3.61 | 3.73 | 3.71 | -0.05 | 0.04 | -0.03 | 0.00 | 0.00 | 0.00 | 0.00 | 0.00 | 0.00 | 1.919 | 0.000 | 0.00 | 9.9 |
| 1.0 | 3.64 | 3.77 | 3.75 | -0.05 | 0.04 | -0.03 | 0.00 | 0.00 | 0.00 | 0.00 | 0.00 | 0.00 | 1.928 | 0.000 | 0.00 | 10.0 |
| 1.5 | 3.69 | 3.83 | 3.81 | -0.05 | 0.04 | -0.04 | 0.00 | 0.00 | 0.00 | 0.00 | 0.00 | 0.00 | 1.944 | 0.000 | 0.00 | 10.3 |
| 2.0 | 3.78 | 3.93 | 3.90 | -0.06 | 0.05 | -0.04 | 0.00 | 0.00 | 0.00 | 0.00 | 0.00 | 0.00 | 1.967 | 0.000 | 0.00 | 10.6 |
| 2.5 | 3.90 | 4.07 | 4.04 | -0.07 | 0.05 | -0.04 | 0.00 | 0.00 | 0.00 | 0.00 | 0.00 | 0.00 | 2.001 | 0.000 | 0.00 | 11.1 |
| 3.0 | 4.08 | 4.28 | 4.23 | -0.08 | 0.06 | -0.04 | 0.00 | 0.00 | 0.00 | 0.00 | 0.00 | 0.00 | 2.048 | 0.000 | 0.00 | 11.8 |
| 3.4 | 4.28 | 4.53 | 4.46 | -0.10 | 0.08 | -0.05 | 0.00 | 0.00 | 0.00 | 0.00 | 0.00 | 0.00 | 2.102 | 0.000 | 0.00 | 12.6 |
| 3.5 | 4.34 | 4.61 | 4.53 | -0.11 | 0.08 | -0.05 | 0.00 | 0.00 | 0.00 | 0.00 | 0.00 | 0.00 | 2.119 | 0.000 | 0.00 | 12.9 |
| 3.6 | 4.41 | 4.70 | 4.61 | -0.12 | 0.09 | -0.05 | 0.00 | 0.00 | 0.00 | 0.00 | 0.00 | 0.00 | 2.138 | 0.000 | 0.00 | 13.1 |
| 3.7 | 4.49 | 4.80 | 4.70 | -0.13 | 0.09 | -0.05 | 0.00 | 0.00 | 0.00 | 0.00 | 0.00 | 0.00 | 2.159 | 0.000 | 0.00 | 13.5 |
| 3.8 | 4.58 | 4.92 | 4.80 | -0.15 | 0.10 | -0.05 | 0.00 | 0.00 | 0.00 | 0.00 | 0.00 | 0.00 | 2.183 | 0.000 | 0.00 | 13.8 |
| 3.9 | 4.68 | 5.06 | 4.91 | -0.16 | 0.11 | -0.05 | 0.00 | 0.00 | 0.00 | 0.00 | 0.00 | 0.00 | 2.210 | 0.000 | 0.00 | 14.2 |
| 4.0 | 4.79 | 5.24 | 5.05 | -0.19 | 0.12 | -0.05 | 0.00 | 0.00 | 0.00 | 0.00 | 0.00 | 0.00 | 2.242 | 0.000 | 0.00 | 14.7 |
| 4.1 | 4.94 | 5.47 | 5.21 | -0.22 | 0.14 | -0.04 | 0.00 | 0.00 | 0.00 | 0.00 | 0.00 | 0.00 | 2.282 | 0.000 | 0.00 | 15.2 |
| 4.2 | 5.12 | 5.80 | 5.43 | -0.28 | 0.16 | -0.03 | 0.00 | 0.00 | 0.00 | 0.00 | 0.00 | 0.00 | 2.334 | 0.000 | 0.00 | 16.0 |
| 4.3 | 5.38 | 6.39 | 5.73 | -0.37 | 0.21 | 0.00 | 0.00 | 0.00 | 0.00 | 0.00 | 0.00 | 0.00 | 2.415 | 0.000 | 0.00 | 17.1 |
| 4.4 | 5.87 | 7.93 | 6.26 | -0.70 | 0.31 | 0.04 | 0.14 | 1.56 | 0.20 | -0.17 | 0.02 | 0.30 | 2.589 | 0.122 | 5.46 | 19.6 |
| 4.5 | 6.15 | 7.21 | 6.98 | -0.70 | 0.33 | -0.02 | 0.89 | 4.01 | 1.28 | -0.68 | 0.28 | 0.45 | 2.633 | 0.391 | 17.82 | 21.3 |
| 4.6 | 6.02 | 4.73 | 6.62 | -0.30 | 0.35 | -0.72 | 1.05 | 2.84 | 0.89 | -0.61 | 0.43 | -0.36 | 2.428 | 0.328 | 15.31 | 18.4 |
| 4.7 | 6.12 | 4.99 | 5.64 | -0.16 | -0.35 | 0.51 | 1.77 | 2.67 | 2.70 | -1.23 | 0.54 | -0.35 | 2.414 | 0.493 | 23.48 | 19.3 |
| 4.8 | 5.38 | 3.53 | 5.84 | 0.72 | -0.38 | 0.47 | 2.65 | 1.68 | 1.30 | -1.13 | -0.12 | 0.19 | 2.255 | 0.416 | 20.24 | 16.6 |
| 4.9 | 5.54 | 4.83 | 6.62 | 0.53 | 0.33 | 0.05 | 0.70 | 0.71 | 1.49 | -0.23 | -0.11 | 0.16 | 2.388 | 0.202 | 10.04 | 17.0 |
| 5.0 | 4.88 | 5.37 | 5.25 | 0.71 | -0.28 | -0.35 | 1.59 | 1.04 | 3.03 | -0.35 | 0.38 | 0.16 | 2.310 | 0.408 | 20.69 | 17.3 |
| 5.1 | 5.75 | 5.71 | 4.85 | 0.75 | -0.15 | 0.05 | 1.29 | 1.56 | 1.78 | 0.10 | 0.19 | 0.12 | 2.355 | 0.328 | 16.94 | 17.1 |
| 5.2 | 6.11 | 5.30 | 5.31 | 0.04 | -0.27 | -0.08 | 1.93 | 1.80 | 2.17 | 0.38 | 0.14 | 0.18 | 2.396 | 0.410 | 21.63 | 18.1 |
| 5.3 | 5.37 | 5.66 | 5.40 | 0.16 | -0.27 | -0.14 | 1.65 | 1.74 | 1.52 | -0.20 | -0.10 | 0.20 | 2.366 | 0.346 | 18.56 | 17.4 |
| 5.4 | 6.00 | 5.81 | 5.76 | 0.58 | 0.13 | -0.19 | 2.75 | 1.80 | 1.66 | -0.36 | -0.44 | 0.42 | 2.456 | 0.421 | 23.05 | 19.2 |
| 5.5 | 5.61 | 6.04 | 6.68 | 0.64 | 0.57 | -0.19 | 2.94 | 2.05 | 1.93 | 0.31 | 0.31 | 0.44 | 2.514 | 0.459 | 25.57 | 20.0 |
| 5.6 | 5.08 | 6.05 | 6.16 | 0.01 | -0.19 | -0.79 | 2.18 | 1.98 | 2.22 | 0.51 | 0.29 | 0.39 | 2.440 | 0.436 | 24.75 | 19.0 |
| 5.7 | 6.22 | 6.72 | 7.34 | -0.08 | 0.22 | -0.79 | 2.82 | 2.02 | 2.08 | 0.26 | 0.22 | 0.32 | 2.637 | 0.437 | 25.27 | 21.5 |
| 5.8 | 5.56 | 7.07 | 7.37 | -0.01 | 0.06 | -1.18 | 2.81 | 3.01 | 3.23 | -0.27 | 0.38 | 0.25 | 2.644 | 0.570 | 33.51 | 22.2 |
| 5.9 | 6.29 | 7.41 | 8.14 | 0.09 | -0.58 | -1.31 | 2.95 | 3.25 | 4.31 | -0.10 | 0.18 | -0.12 | 2.771 | 0.632 | 37.81 | 24.0 |
| 6.0 | 5.76 | 7.47 | 5.63 | 0.13 | 0.17 | -1.94 | 4.30 | 3.95 | 5.47 | -0.28 | -0.32 | -0.13 | 2.652 | 0.862 | 52.41 | 25.0 |
| 6.1 | 5.05 | 8.24 | 6.16 | 1.08 | -0.02 | -1.69 | 3.74 | 6.00 | 6.35 | 0.13 | 0.51 | -1.66 | 2.729 | 0.982 | 60.74 | 25.9 |
| 6.2 | 4.71 | 5.89 | 4.57 | -0.08 | -0.41 | -0.53 | 5.28 | 10.49 | 7.41 | 1.33 | -0.53 | -3.62 | 2.673 | 1.445 | 90.83 | 29.9 |
| 6.3 | 4.54 | 3.36 | 4.04 | 0.08 | 0.29 | 0.61 | 4.73 | 7.93 | 6.72 | -0.02 | 0.31 | -2.31 | 2.406 | 1.343 | 85.77 | 28.0 |
| 6.4 | 4.54 | 1.87 | 2.71 | 0.03 | 0.02 | 2.05 | 5.33 | 7.34 | 6.69 | 0.54 | 0.60 | -1.82 | 2.255 | 1.431 | 92.82 | 29.7 |
| 6.5 | 3.41 | 1.60 | 2.20 | -0.07 | -0.72 | 1.54 | 4.29 | 5.29 | 5.76 | 0.64 | 0.00 | -0.38 | 2.007 | 1.274 | 83.91 | 25.9 |
| 6.6 | 2.92 | 1.82 | 1.83 | -0.07 | 0.41 | 1.28 | 4.80 | 4.53 | 5.56 | 0.13 | 0.00 | -0.36 | 1.951 | 1.272 | 85.06 | 25.2 |
| 6.7 | 2.74 | 2.10 | 1.39 | -0.27 | -0.20 | 1.01 | 4.64 | 4.77 | 5.06 | -0.12 | 0.21 | -0.22 | 1.915 | 1.259 | 85.51 | 24.7 |
| 6.8 | 2.07 | 1.44 | 1.48 | -0.27 | -0.11 | 0.85 | 4.59 | 4.70 | 4.33 | -0.19 | -0.33 | 0.55 | 1.803 | 1.259 | 86.76 | 24.0 |
| 6.9 | 2.26 | 1.12 | 1.95 | 0.24 | 0.10 | 0.50 | 3.60 | 4.18 | 4.96 | -0.14 | 0.17 | 0.41 | 1.787 | 1.189 | 83.18 | 22.4 |
| 7.0 | 1.46 | 1.45 | 0.14 | 0.24 | -0.18 | 0.32 | 3.96 | 3.54 | 4.02 | 0.23 | 0.02 | 0.35 | 1.579 | 1.216 | 86.28 | 22.8 |
| 7.1 | 1.81 | 1.57 | 1.30 | -0.07 | -0.23 | 0.05 | 3.30 | 3.51 | 3.73 | 0.21 | -0.08 | 0.19 | 1.644 | 1.069 | 76.91 | 19.2 |
| 7.2 | 1.80 | 1.43 | 0.56 | -0.10 | 0.20 | 0.34 | 3.00 | 3.78 | 2.87 | 0.14 | 0.04 | -0.18 | 1.536 | 1.047 | 76.41 | 18.8 |
| 7.3 | 2.17 | 1.54 | 0.96 | -0.08 | 0.15 | 0.63 | 2.63 | 3.14 | 2.53 | 0.28 | 0.14 | -0.31 | 1.538 | 0.900 | 66.57 | 15.8 |
| 7.4 | 2.38 | 1.63 | 1.26 | -0.20 | 0.10 | 0.33 | 2.50 | 3.33 | 2.12 | 0.41 | 0.31 | 0.14 | 1.572 | 0.844 | 63.27 | 14.4 |
| 7.5 | 2.22 | 1.36 | 1.56 | -0.29 | -0.14 | 0.33 | 2.60 | 3.59 | 2.07 | 0.49 | 0.23 | -0.02 | 1.575 | 0.874 | 66.45 | 15.0 |
| 7.6 | 2.59 | 1.25 | 2.11 | -0.61 | -0.13 | 0.46 | 2.45 | 2.85 | 1.87 | 0.09 | 0.22 | 0.02 | 1.595 | 0.749 | 57.71 | 13.6 |
| 7.7 | 2.82 | 1.30 | 2.42 | -0.49 | -0.18 | 0.44 | 2.49 | 2.49 | 1.98 | -0.09 | 0.22 | 0.18 | 1.637 | 0.708 | 55.25 | 13.0 |
| 7.8 | 2.68 | 2.02 | 2.55 | -0.46 | -0.41 | 0.42 | 2.31 | 2.03 | 2.21 | -0.28 | 0.03 | 0.35 | 1.685 | 0.648 | 51.24 | 11.7 |
| 7.9 | 2.74 | 2.08 | 2.40 | -0.24 | -0.27 | 0.13 | 2.85 | 2.50 | 2.22 | -0.31 | 0.04 | 0.55 | 1.717 | 0.735 | 58.86 | 13.2 |
| 8.0 | 2.87 | 2.32 | 3.00 | -0.16 | -0.11 | -0.06 | 2.74 | 2.25 | 2.33 | -0.15 | -0.03 | 0.30 | 1.788 | 0.682 | 55.29 | 13.2 |
| 8.1 | 2.49 | 2.22 | 2.68 | -0.25 | -0.24 | 0.04 | 2.92 | 2.40 | 2.30 | -0.27 | 0.01 | 0.23 | 1.733 | 0.733 | 60.21 | 13.4 |
| 8.2 | 2.47 | 2.41 | 2.73 | 0.05 | -0.06 | -0.17 | 2.70 | 2.33 | 2.65 | -0.29 | -0.26 | 0.31 | 1.752 | 0.730 | 60.71 | 13.6 |
| 8.3 | 2.74 | 2.40 | 2.46 | 0.03 | 0.08 | -0.05 | 2.87 | 2.40 | 2.79 | -0.07 | -0.01 | 0.23 | 1.764 | 0.761 | 64.05 | 14.2 |
| 8.4 | 2.60 | 2.36 | 2.43 | -0.19 | -0.26 | -0.17 | 2.92 | 2.43 | 2.68 | 0.00 | 0.02 | 0.17 | 1.747 | 0.767 | 65.27 | 14.2 |
| 8.5 | 2.08 | 2.26 | 2.47 | -0.18 | -0.06 | -0.24 | 2.38 | 2.39 | 2.52 | -0.15 | -0.10 | 0.03 | 1.672 | 0.726 | 62.56 | 12.8 |
| 8.6 | 2.92 | 2.74 | 2.56 | -0.01 | -0.07 | -0.18 | 2.26 | 2.47 | 2.77 | -0.15 | -0.11 | -0.03 | 1.795 | 0.695 | 60.62 | 13.5 |
| 8.7 | 2.83 | 2.55 | 2.74 | -0.15 | 0.00 | -0.10 | 2.48 | 2.37 | 2.55 | -0.07 | 0.17 | -0.06 | 1.785 | 0.692 | 61.00 | 13.3 |
| 8.8 | 2.83 | 2.81 | 2.56 | -0.11 | -0.28 | -0.20 | 2.28 | 2.49 | 2.67 | 0.01 | -0.14 | -0.25 | 1.792 | 0.692 | 61.68 | 13.4 |
| 8.9 | 3.18 | 2.87 | 2.65 | -0.26 | 0.03 | 0.03 | 2.39 | 2.43 | 2.74 | -0.16 | -0.05 | -0.31 | 1.836 | 0.685 | 61.83 | 13.8 |
| 9.0 | 3.23 | 2.82 | 2.66 | -0.19 | -0.12 | 0.13 | 2.46 | 2.58 | 2.57 | -0.19 | -0.04 | -0.16 | 1.837 | 0.690 | 62.95 | 13.9 |
| 9.1 | 3.60 | 3.18 | 2.87 | -0.18 | -0.08 | 0.21 | 2.73 | 2.74 | 2.69 | -0.34 | -0.03 | -0.18 | 1.927 | 0.706 | 65.11 | 15.0 |
| 9.2 | 3.80 | 3.44 | 3.15 | -0.09 | 0.03 | 0.01 | 3.12 | 3.02 | 2.92 | -0.38 | 0.08 | -0.13 | 2.007 | 0.752 | 70.16 | 16.4 |
| 9.3 | 3.75 | 3.22 | 2.91 | 0.17 | -0.28 | 0.12 | 3.82 | 3.23 | 3.20 | -0.18 | 0.04 | 0.01 | 2.005 | 0.852 | 80.33 | 17.8 |
| 9.4 | 3.35 | 3.11 | 3.19 | -0.01 | -0.17 | 0.14 | 4.35 | 3.81 | 3.61 | 0.17 | -0.15 | -0.34 | 2.036 | 0.964 | 91.81 | 19.7 |
| 9.5 | 2.78 | 2.41 | 2.58 | -0.48 | 0.31 | 0.54 | 3.91 | 3.70 | 3.39 | -0.13 | -0.11 | -0.19 | 1.881 | 0.975 | 93.84 | 19.0 |
| 9.6 | 3.13 | 2.59 | 2.87 | -0.31 | 0.06 | 0.41 | 3.89 | 3.89 | 3.70 | -0.47 | 0.16 | 0.03 | 1.955 | 0.978 | 95.18 | 19.3 |
| 9.7 | 3.09 | 2.41 | 2.55 | -0.45 | -0.05 | 0.46 | 4.59 | 4.02 | 3.67 | -0.56 | 0.10 | 0.08 | 1.947 | 1.051 | 103.36 | 20.4 |
| 9.8 | 1.49 | 1.98 | 2.94 | 0.26 | -0.22 | 0.32 | 5.22 | 3.84 | 3.93 | -0.72 | 0.19 | 0.22 | 1.866 | 1.160 | 115.21 | 22.1 |
| 9.9 | 1.65 | 1.95 | 2.40 | 0.19 | -0.04 | 0.04 | 3.70 | 3.94 | 4.29 | -0.36 | 0.10 | 0.63 | 1.796 | 1.107 | 111.07 | 20.5 |
| 10.0 | 1.71 | 1.89 | 1.89 | -0.01 | -0.35 | -0.30 | 3.76 | 3.62 | 4.02 | -0.52 | 0.11 | 0.13 | 1.739 | 1.092 | 110.65 | 20.0 |
| 10.1 | 1.99 | 2.05 | 2.00 | 0.29 | -0.22 | 0.27 | 4.01 | 3.73 | 4.00 | -0.68 | -0.28 | 0.07 | 1.791 | 1.092 | 111.82 | 20.3 |
| 10.2 | 1.59 | 1.71 | 2.05 | 0.52 | -0.22 | 0.12 | 4.08 | 3.61 | 4.02 | -0.51 | -0.10 | 0.10 | 1.743 | 1.119 | 115.68 | 20.7 |
| 10.3 | 1.63 | 1.97 | 2.03 | 0.56 | -0.01 | 0.08 | 3.66 | 3.53 | 3.92 | -0.23 | -0.20 | 0.11 | 1.736 | 1.067 | 111.35 | 19.7 |
| 10.4 | 1.67 | 2.33 | 1.75 | 0.55 | -0.06 | 0.02 | 3.97 | 3.56 | 4.04 | -0.12 | -0.17 | 0.20 | 1.764 | 1.093 | 115.17 | 20.4 |
| 10.5 | 1.29 | 1.85 | 1.83 | 0.26 | 0.06 | 0.01 | 4.08 | 4.74 | 4.50 | -0.11 | -0.01 | 0.08 | 1.788 | 1.241 | 132.11 | 23.3 |
| 10.6 | 1.82 | 1.73 | 1.69 | 0.23 | -0.20 | 0.04 | 3.51 | 4.03 | 4.19 | 0.03 | -0.08 | 0.08 | 1.737 | 1.126 | 120.97 | 20.7 |
| 10.7 | 1.41 | 1.36 | 0.96 | 0.61 | -0.07 | 0.05 | 4.41 | 4.59 | 4.65 | -0.39 | -0.04 | 0.03 | 1.726 | 1.318 | 142.98 | 24.9 |
| 10.8 | 1.52 | 1.21 | 1.09 | 0.43 | -0.03 | 0.07 | 3.80 | 4.18 | 3.97 | 0.13 | -0.05 | 0.05 | 1.652 | 1.206 | 132.03 | 22.3 |
| 10.9 | 1.60 | 0.97 | 1.12 | 0.34 | 0.04 | 0.06 | 4.07 | 4.14 | 4.05 | 0.08 | 0.05 | 0.09 | 1.658 | 1.232 | 136.09 | 22.9 |
| 11.0 | 1.32 | 0.72 | 0.74 | 0.37 | -0.16 | 0.16 | 4.21 | 3.76 | 4.03 | -0.03 | -0.12 | 0.09 | 1.587 | 1.261 | 140.61 | 23.6 |
| 11.1 | 1.08 | 1.02 | 0.94 | 0.56 | 0.06 | 0.05 | 4.34 | 4.03 | 4.15 | 0.05 | -0.12 | 0.27 | 1.629 | 1.281 | 144.11 | 24.0 |
| 11.2 | 0.71 | 0.78 | 0.74 | 0.14 | -0.21 | 0.16 | 4.00 | 4.09 | 4.17 | 0.13 | 0.05 | 0.02 | 1.565 | 1.306 | 148.25 | 24.5 |
| 11.3 | 0.68 | 0.55 | 0.53 | 0.21 | -0.06 | 0.40 | 3.98 | 3.93 | 4.05 | 0.08 | -0.06 | 0.24 | 1.519 | 1.313 | 150.35 | 24.9 |
| 11.4 | 0.73 | 0.38 | 0.36 | 0.27 | -0.18 | -0.02 | 4.04 | 4.19 | 4.04 | 0.09 | -0.15 | 0.59 | 1.519 | 1.347 | 155.58 | 25.6 |
| 11.5 | 0.89 | 0.40 | 0.64 | 0.45 | -0.08 | -0.18 | 3.72 | 3.47 | 3.88 | 0.03 | -0.26 | 0.30 | 1.481 | 1.245 | 145.15 | 23.3 |
| 11.6 | 0.91 | 0.33 | 0.11 | 0.19 | -0.05 | -0.15 | 3.92 | 3.56 | 3.79 | 0.12 | -0.20 | 0.21 | 1.455 | 1.291 | 151.83 | 24.5 |
| 11.7 | 0.39 | 0.56 | 0.42 | 0.29 | 0.12 | -0.16 | 3.93 | 3.42 | 3.75 | 0.19 | -0.34 | 0.09 | 1.446 | 1.279 | 151.64 | 24.0 |
| 11.8 | 0.42 | 0.35 | 0.08 | 0.30 | 0.12 | -0.06 | 3.76 | 3.50 | 3.81 | 0.27 | 0.05 | -0.04 | 1.411 | 1.307 | 156.29 | 25.1 |
| 11.9 | 0.57 | 0.40 | 0.17 | 0.16 | -0.03 | 0.01 | 3.64 | 3.48 | 3.34 | 0.30 | -0.09 | 0.17 | 1.394 | 1.251 | 150.86 | 23.7 |
| 12.0 | 1.01 | 0.52 | 0.17 | 0.04 | -0.10 | -0.02 | 4.04 | 3.79 | 3.67 | 0.37 | 0.05 | 0.07 | 1.490 | 1.286 | 156.46 | 24.2 |
| 12.1 | -0.04 | 0.00 | 0.16 | 0.16 | 0.02 | -0.11 | 5.00 | 4.06 | 3.68 | 0.04 | -0.43 | 0.19 | 1.464 | 1.451 | 177.91 | 28.2 |
| 12.2 | -0.35 | -0.25 | 0.09 | 0.23 | 0.13 | -0.01 | 3.91 | 3.42 | 3.63 | 0.31 | 0.00 | 0.08 | 1.321 | 1.384 | 171.12 | 27.8 |
| 12.3 | -1.25 | -0.08 | -0.25 | 0.31 | 0.55 | -0.05 | 4.75 | 3.56 | 4.18 | -0.05 | -0.65 | 0.63 | 1.356 | 1.537 | 191.61 | 30.9 |
| 12.4 | -1.13 | -0.22 | -0.37 | 0.29 | 0.27 | -0.30 | 4.31 | 3.49 | 4.21 | 0.59 | 0.60 | 0.66 | 1.318 | 1.520 | 190.98 | 31.5 |
| 12.5 | -1.10 | -0.34 | -1.02 | -0.17 | -0.12 | -0.67 | 3.50 | 3.56 | 3.94 | 0.52 | 0.36 | 0.42 | 1.213 | 1.512 | 191.61 | 32.2 |
| 12.6 | -1.00 | -0.34 | -0.72 | -0.09 | 0.04 | -0.19 | 2.99 | 3.42 | 3.34 | 0.18 | 0.08 | -0.10 | 1.147 | 1.416 | 180.84 | 30.9 |
| 12.7 | -0.93 | -0.56 | -0.95 | 0.10 | -0.21 | -0.37 | 3.11 | 3.30 | 2.94 | 0.09 | -0.03 | 0.02 | 1.097 | 1.420 | 182.75 | 31.8 |
| 12.8 | -0.59 | -0.49 | -0.80 | 0.09 | 0.07 | -0.38 | 2.97 | 3.23 | 2.77 | 0.29 | -0.16 | -0.08 | 1.102 | 1.356 | 175.90 | 29.9 |
| 12.9 | -1.17 | -0.54 | -0.71 | 0.01 | 0.01 | -0.29 | 3.12 | 2.81 | 2.67 | 0.33 | 0.03 | -0.16 | 1.042 | 1.375 | 179.83 | 31.4 |
| 13.0 | -1.07 | -0.41 | -0.61 | -0.19 | 0.04 | -0.33 | 2.64 | 3.49 | 2.91 | 0.35 | -0.13 | -0.43 | 1.095 | 1.376 | 181.35 | 31.0 |
| 13.1 | -0.83 | -1.43 | -1.07 | -0.23 | 0.11 | 0.25 | 2.62 | 3.41 | 2.75 | 0.22 | -0.07 | -0.26 | 1.005 | 1.456 | 193.29 | 34.2 |
| 13.2 | -1.01 | -1.25 | -0.84 | -0.24 | 0.10 | -0.03 | 2.57 | 2.68 | 2.38 | 0.12 | 0.03 | -0.17 | 0.925 | 1.375 | 183.97 | 33.8 |
| 13.3 | -0.69 | -1.13 | -0.64 | -0.28 | 0.00 | 0.05 | 2.43 | 2.41 | 2.31 | 0.15 | 0.03 | -0.05 | 0.922 | 1.292 | 174.17 | 31.1 |
| 13.4 | -0.85 | -0.83 | -0.66 | -0.25 | 0.08 | -0.03 | 2.45 | 2.51 | 2.44 | -0.02 | -0.09 | -0.01 | 0.950 | 1.297 | 176.14 | 30.7 |
| 13.5 | -0.82 | -1.01 | -0.78 | -0.18 | 0.03 | -0.06 | 2.38 | 2.26 | 2.42 | -0.01 | -0.07 | -0.14 | 0.905 | 1.299 | 177.80 | 32.0 |
| 13.6 | -0.75 | -1.01 | -0.83 | -0.10 | 0.17 | -0.03 | 2.22 | 2.10 | 2.17 | -0.01 | -0.06 | -0.06 | 0.857 | 1.263 | 174.12 | 32.1 |
| 13.7 | -0.88 | -0.79 | -0.79 | 0.01 | 0.12 | -0.01 | 2.33 | 2.15 | 2.20 | 0.07 | 0.12 | -0.09 | 0.881 | 1.264 | 175.54 | 31.5 |
| 13.8 | -1.02 | -0.85 | -0.68 | -0.13 | -0.02 | -0.02 | 2.06 | 1.94 | 2.10 | 0.07 | 0.05 | -0.08 | 0.823 | 1.236 | 172.95 | 32.2 |
| 13.9 | -0.98 | -0.93 | -0.74 | -0.10 | 0.04 | 0.02 | 1.88 | 1.97 | 2.09 | 0.03 | -0.07 | -0.06 | 0.801 | 1.235 | 174.01 | 32.9 |
| 14.0 | -0.74 | -0.82 | -0.93 | -0.14 | 0.16 | -0.07 | 1.88 | 1.82 | 2.06 | -0.01 | 0.02 | 0.00 | 0.794 | 1.209 | 171.59 | 32.2 |
| 14.1 | -0.75 | -0.78 | -1.00 | -0.11 | 0.04 | 0.03 | 1.84 | 1.77 | 1.84 | 0.03 | 0.06 | -0.13 | 0.762 | 1.192 | 170.33 | 32.6 |
| 14.2 | -0.83 | -0.77 | -0.83 | -0.09 | 0.07 | -0.01 | 1.78 | 1.66 | 1.62 | -0.11 | 0.04 | -0.01 | 0.729 | 1.159 | 166.78 | 32.8 |
| 14.3 | -0.80 | -0.66 | -0.74 | -0.06 | 0.05 | -0.03 | 1.72 | 1.69 | 1.65 | -0.10 | 0.09 | -0.07 | 0.744 | 1.133 | 164.28 | 31.4 |
| 14.5 | -0.70 | -0.72 | -0.68 | -0.01 | -0.03 | 0.03 | 1.49 | 1.63 | 1.55 | -0.03 | 0.04 | -0.08 | 0.709 | 1.098 | 161.34 | 31.3 |
| 15.0 | -0.61 | -0.62 | -0.50 | -0.05 | -0.09 | 0.01 | 1.33 | 1.29 | 1.35 | -0.03 | 0.00 | 0.02 | 0.659 | 1.005 | 152.78 | 30.0 |
| 15.5 | -0.59 | -0.52 | -0.47 | -0.03 | 0.01 | 0.00 | 1.16 | 1.16 | 1.17 | -0.03 | -0.02 | -0.01 | 0.611 | 0.950 | 149.31 | 30.1 |
| 16.0 | -0.44 | -0.37 | -0.35 | 0.05 | 0.03 | -0.02 | 1.03 | 0.99 | 1.02 | -0.02 | -0.01 | -0.03 | 0.591 | 0.857 | 138.93 | 27.6 |
| 16.5 | -0.34 | -0.26 | -0.32 | 0.04 | 0.04 | 0.02 | 0.88 | 0.86 | 0.93 | 0.02 | 0.09 | 0.01 | 0.565 | 0.791 | 132.28 | 26.7 |
| 17.0 | -0.25 | -0.14 | -0.15 | 0.04 | 0.02 | 0.00 | 0.87 | 0.82 | 0.83 | -0.01 | 0.05 | 0.00 | 0.582 | 0.722 | 124.33 | 23.0 |
| 17.5 | -0.13 | -0.09 | -0.10 | 0.00 | -0.03 | 0.01 | 0.70 | 0.70 | 0.81 | 0.00 | 0.01 | -0.03 | 0.565 | 0.653 | 115.85 | 21.5 |
| 18.0 | -0.01 | -0.05 | -0.02 | -0.02 | 0.02 | 0.04 | 0.73 | 0.82 | 0.74 | 0.01 | 0.05 | -0.03 | 0.607 | 0.630 | 114.87 | 18.5 |
| 18.5 | -0.04 | -0.04 | -0.05 | 0.02 | -0.03 | 0.01 | 0.62 | 0.67 | 0.62 | 0.02 | 0.04 | 0.00 | 0.547 | 0.585 | 109.60 | 20.0 |
| 19.0 | 0.06 | 0.05 | 0.04 | 0.00 | -0.03 | 0.01 | 0.61 | 0.61 | 0.61 | -0.02 | 0.00 | -0.01 | 0.575 | 0.530 | 102.00 | 16.7 |
| 19.5 | 0.09 | 0.13 | 0.05 | 0.02 | 0.00 | 0.01 | 0.56 | 0.57 | 0.58 | 0.02 | 0.00 | 0.00 | 0.578 | 0.492 | 97.18 | 15.4 |
| 20.0 | 0.11 | 0.11 | 0.10 | 0.01 | -0.02 | 0.03 | 0.53 | 0.53 | 0.50 | 0.01 | 0.01 | 0.00 | 0.564 | 0.461 | 93.48 | 15.2 |
| 20.5 | 0.20 | 0.19 | 0.19 | 0.00 | -0.03 | 0.01 | 0.52 | 0.51 | 0.50 | 0.01 | -0.01 | -0.02 | 0.607 | 0.420 | 87.32 | 12.0 |
| 21.0 | 0.26 | 0.24 | 0.22 | 0.00 | 0.00 | 0.01 | 0.45 | 0.42 | 0.42 | 0.03 | -0.03 | 0.00 | 0.605 | 0.353 | 75.23 | 10.4 |
| 21.5 | 0.19 | 0.12 | 0.40 | -0.04 | 0.12 | 0.11 | 0.85 | 0.67 | 0.49 | -0.04 | -0.04 | -0.02 | 0.688 | 0.487 | 106.16 | 11.3 |
| 22.0 | 0.11 | 0.16 | 0.18 | -0.01 | -0.01 | -0.03 | 0.43 | 0.40 | 0.44 | 0.02 | 0.01 | 0.02 | 0.549 | 0.386 | 86.14 | 13.9 |
| 22.5 | 0.10 | 0.12 | 0.10 | 0.01 | 0.00 | -0.01 | 0.31 | 0.29 | 0.30 | 0.00 | 0.01 | 0.00 | 0.461 | 0.328 | 74.83 | 17.8 |
| 23.0 | 0.18 | 0.18 | 0.16 | 0.00 | -0.01 | 0.00 | 0.29 | 0.27 | 0.28 | 0.01 | 0.00 | 0.02 | 0.500 | 0.277 | 64.64 | 14.1 |
| 23.5 | 0.22 | 0.26 | 0.25 | 0.00 | 0.01 | 0.00 | 0.25 | 0.25 | 0.25 | 0.01 | 0.00 | 0.00 | 0.545 | 0.227 | 54.03 | 10.6 |
| 24.0 | 0.27 | 0.28 | 0.30 | -0.01 | 0.00 | 0.00 | 0.22 | 0.22 | 0.21 | 0.02 | 0.00 | 0.00 | 0.570 | 0.193 | 46.93 | 8.9 |
| 24.5 | 0.32 | 0.33 | 0.32 | -0.01 | 0.00 | 0.00 | 0.21 | 0.21 | 0.20 | 0.01 | 0.00 | 0.00 | 0.595 | 0.173 | 42.93 | 7.5 |
| 25.0 | 0.35 | 0.36 | 0.36 | 0.00 | 0.00 | 0.00 | 0.20 | 0.20 | 0.20 | 0.00 | 0.00 | 0.00 | 0.619 | 0.160 | 40.57 | 6.4 |

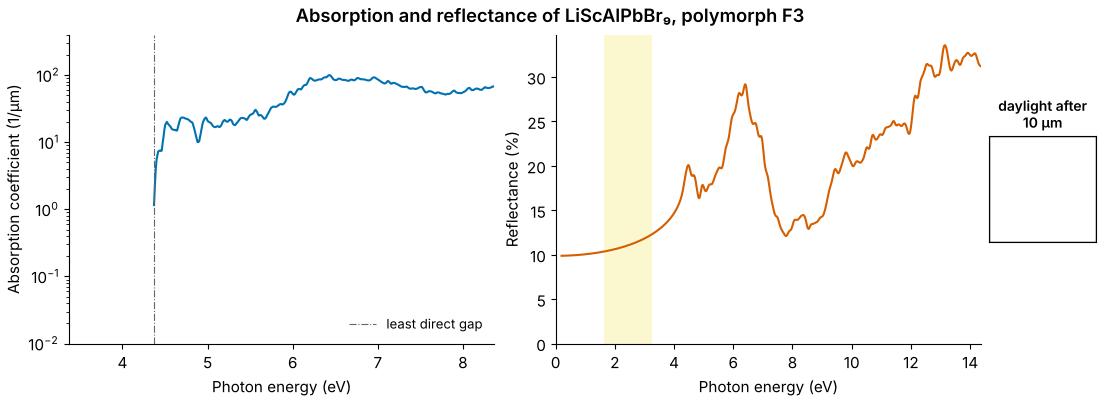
The absorption coefficient of the mean permittivity (left), and the reflectance face on as a mean over polarisations, smoothed by 0.05 eV (middle), moved up by 0.87 eV to HSE06's gap. Yellow marks the visible range. The square is the colour of daylight after 10 µm of the crystal, with no loss to reflection.

Daylight that has passed 10 µm of the crystal has the CIELAB coordinates L* 100, a* 0, b* 0, which is colourless. With no shift it has L* 100, a* 0, b* 0, which is colourless. Daylight and the eye are the CIE's standards, D65 and the observer of 1931. Excitons, which are left out, absorb below the gap, and so could colour it.

These are the most prominent peaks of the mean ε₂ between bands below 14 eV, after smoothing by 0.1 eV. The shares are those of the transitions within 0.25 eV of each, by the shells on which they start and end.

| Energy (eV) | ε₂ | Largest shares |
| --- | --- | --- |
| 6.26 | 6.45 | Br p → Pb p 32%, Br p → Sc d 32% and Br p → Br p 20% |
| 10.68 | 4.19 | Br p → Br d 33%, Br p → Br p 27% and Br p → Br s 8% |

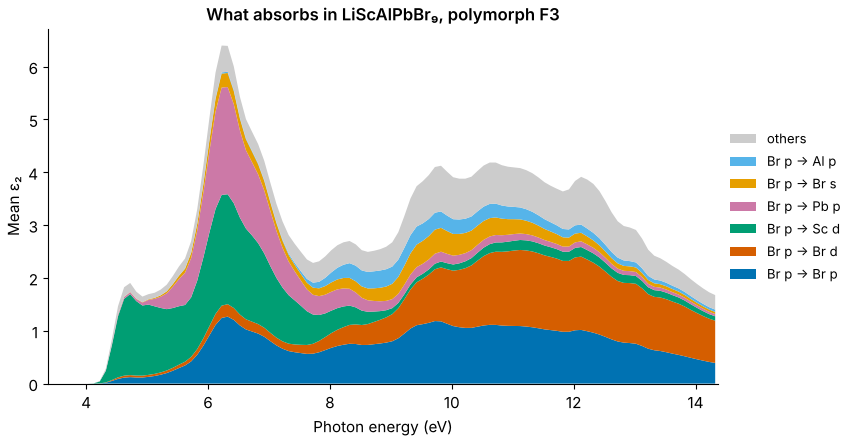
The mean ε₂, moved up by 0.87 eV to HSE06's gap, smoothed by 0.1 eV and split by the shells on which its transitions start and end. The shares are those at the coarser mesh's points, by the states' weights in the atoms' spheres.

#### Energy loss and films

A fast electron loses energy in proportion to −Im(1/ε), which peaks at a plasmon, where ε₁ passes through zero. A peak at which ε₁ stays far from zero comes from transitions between bands, and the main plasmon can lie above the range shown. Local fields, which are left out, move such peaks, and transitions above 30 eV count here only by their static part.

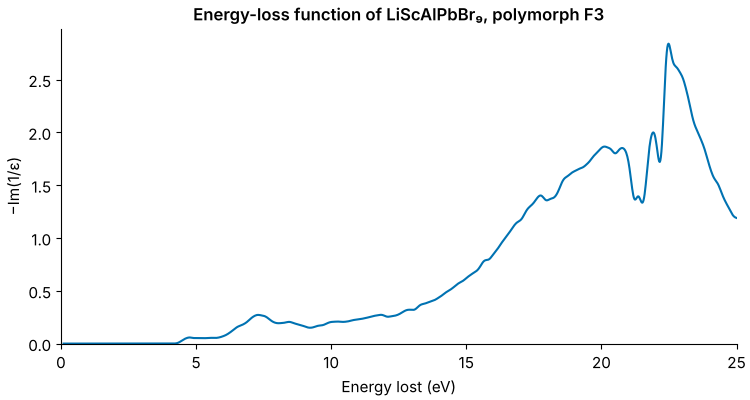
The loss function of the mean permittivity, as fast electrons would see it at small angles, moved up by 0.87 eV to HSE06's gap, smoothed by 0.1 eV.

| Peak (eV) | −Im(1/ε) | ε₁ there | ε₂ there |
| --- | --- | --- | --- |
| 20.12 | 1.87 | 0.13 | 0.50 |
| 22.48 | 2.84 | 0.09 | 0.30 |

A free-standing film of thickness d passes the share |(1 − r²) e^(iδ) / (1 − r² e^(2iδ))|² of the light, with r = (√ε − 1)/(√ε + 1) and δ = 2π √ε d/λ. The table gives it in %, for the mean permittivity.

| Wavelength (nm) | 50 nm | 200 nm | 1000 nm |
| --- | --- | --- | --- |
| 193 | 0.5 | 0.0 | 0.0 |
| 248 | 28.5 | 1.1 | 0.0 |
| 355 | 61.9 | 62.7 | 97.1 |
| 405 | 61.9 | 99.5 | 88.7 |
| 486 | 65.6 | 69.0 | 77.9 |
| 589 | 71.1 | 70.8 | 74.0 |
| 656 | 74.5 | 85.1 | 99.8 |
| 1064 | 87.3 | 77.7 | 70.5 |
| 1550 | 93.4 | 67.0 | 67.1 |
| 2500 | 97.3 | 75.2 | 67.4 |

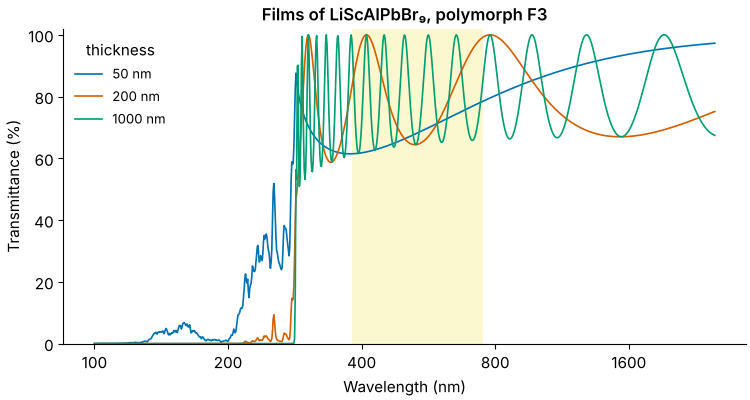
The transmittance of free-standing films of fine grains, with their interference fringes, moved up by 0.87 eV to HSE06's gap. Yellow marks the visible range.

#### Refractive index

Under the gap the principal indices are the roots of the tensor's eigenvalues, and the birefringence is the greatest less the least. The lattice's part, which lowers the index in the infrared, is left out.

| Wavelength (nm) | Least | Middle | Greatest | Mean | Birefringence |
| --- | --- | --- | --- | --- | --- |
| 355 | 2.069 | 2.122 | 2.162 | 2.118 | 0.093 |
| 405 | 2.015 | 2.059 | 2.092 | 2.055 | 0.077 |
| 486 | 1.970 | 2.007 | 2.036 | 2.005 | 0.066 |
| 589 | 1.942 | 1.975 | 2.002 | 1.973 | 0.060 |
| 656 | 1.931 | 1.963 | 1.989 | 1.961 | 0.058 |
| 1064 | 1.905 | 1.934 | 1.958 | 1.932 | 0.053 |
| 1550 | 1.897 | 1.925 | 1.949 | 1.924 | 0.052 |
| 2500 | 1.893 | 1.920 | 1.944 | 1.919 | 0.051 |
| 5000 | 1.891 | 1.918 | 1.942 | 1.917 | 0.051 |

The Abbe number is (n₅₈₉ − 1)/(n₄₈₆ − n₆₅₆) = 0.9731/0.04346 = 22. Infrared phonons and excitons, which are missing, would both lower it.

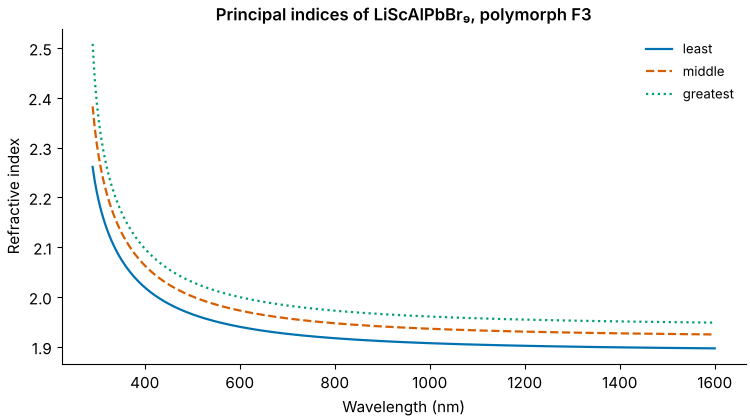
The three principal refractive indices where the crystal doesn't absorb by direct transitions, moved up by 0.87 eV to HSE06's gap. The lattice's part is left out.

Up to 3.28 eV the mean permittivity fits Sellmeier's form n² = 2.1075 + 1.5657 λ²/(λ² − 0.04277), with λ in µm, and misses by 5.1e-04 as a root mean square. From it come the group index, n − λ dn/dλ, and the dispersion of the group velocity, λ³/(2πc²) d²n/dλ². The lattice's part, which turns the dispersion negative in the infrared, is left out.

| Wavelength (nm) | Index | Group index | Dispersion (fs²/mm) |
| --- | --- | --- | --- |
| 405 | 2.056 | 2.419 | 1104 |
| 486 | 2.005 | 2.216 | 686 |
| 589 | 1.973 | 2.100 | 464 |
| 656 | 1.961 | 2.059 | 385 |
| 1064 | 1.933 | 1.966 | 196 |
| 1550 | 1.924 | 1.939 | 126 |
| 2500 | 1.919 | 1.925 | 76 |

#### Excitons

The gap is indirect, so this is the exciton between the two band edges, and not the one that light makes directly. The band structure's run gave the edges' curvatures along x, y and z, as inverse masses in units of the free electron's: 0.378, 0.199, 0.535 for holes and 0.315, 0.262, 0.042 for electrons. Their means are 0.371 and 0.206, so the reduced mass is μ = 1/(0.371 + 0.206) = 1.733. With the electronic permittivity ε = 3.67, the hydrogen model binds an exciton by 13.606 eV × μ/ε² = 1748 meV, at a radius of 0.529 Å × ε/μ = 1.1 Å. That radius is under 8 Å, the least at which the model is trusted here, so the number only says that the exciton is tightly bound.

#### Error bars

Each value was found again from the coarser mesh's spectrum, and with the gap raised by its own error bar. Its error bar is the root of the sum of the two changes' squares. That covers the sampling of the Brillouin zone alone. The last column has each value with r²SCAN+rVV10's own gap, and so shows how much it hangs on the functional. Neither covers excitons, local fields or the lattice's motion.

|  | Finer mesh | Coarser mesh | Gap raised by its error bar | ± | With no shift |
| --- | --- | --- | --- | --- | --- |
| Mean electronic permittivity after the shift | 3.673 | 3.753 | 3.656 | 0.082 | 3.993 |
| Least principal permittivity | 3.573 | 3.611 | 3.558 | 0.040 | 3.872 |
| Greatest principal permittivity | 3.767 | 3.863 | 3.750 | 0.098 | 4.108 |
| Mean index at 589 nm | 1.9731 | 1.9955 | 1.9674 | 0.0231 | 2.0876 |
| Birefringence at 589 nm without local fields | 0.0600 | 0.0754 | 0.0593 | 0.0154 | 0.0773 |
| Abbe number | 22.4 | 22.2 | 22.9 | 0.5 | 14.4 |
| Energy at which absorption first reaches 1 per µm (eV) | 4.371 | 4.371 | 4.425 | 0.055 | 3.503 |
| Absorption 0.5 eV above the least direct gap (1/µm) | 11.40 | 10.77 | 11.27 | 0.64 | 8.79 |
| Absorption 1 eV above the least direct gap (1/µm) | 21.50 | 22.70 | 21.79 | 1.24 | 17.98 |
| Reflectance at 589 nm (%) | 10.71 | 11.04 | 10.63 | 0.34 | 12.41 |

The error bar of HSE06's gaps is the 0.0520 eV between its two meshes, and covers the mesh alone.

#### Limits

The least gap is 0.11 eV under the least direct one, and absorption between the two, which needs a phonon, is left out.

The shift rests on HSE06. Another hybrid can give another gap, which the error bars don't cover.

The exciton's radius is too small for the hydrogen model, so its binding is only a rough size.

Local fields differ between the axes, so they can change the birefringence by far more than its error bar here. A self-consistent response to a field includes them, and this spectrum doesn't.



Further known sources of error: the limited number of empty bands.

## Carrier masses of LiScAlPbBr9 (F3)

The bands are VASP's, in r²SCAN, with a Hubbard U where the polymorph has one.

The values are those of state F3-1, which stands for the polymorph.

### The bands

The cell, in Å, is the one relaxed in r²SCAN+rVV10, with 26 atoms. Tensors below are in its Cartesian frame, directions in square brackets are the nearest short multiples of its vectors, within 8°, and k-points are fractions of its reciprocal vectors.

```
    6.6817    -0.0038     0.0048
   -1.1750     6.9130    -0.0069
   -1.9319    -3.2008    17.3587
```

The density was found in r²SCAN without spin–orbit coupling, in VASP, with plane waves to 500 eV on a 4×4×2 mesh. rVV10, which serves the forces, is left out.

VASP printed these iterations, with the energy, its change and the residuals:

```
       N       E                     dE             d eps       ncg     rms          rms(c)
DAV:   1    -0.439788176672E+03   -0.43979E+03   -0.45998E+00  6465   0.121E+01    0.302E+00
DAV:   2    -0.439615682425E+03    0.17249E+00   -0.53116E-01  7740   0.531E+00    0.182E+00
DAV:   3    -0.439621568043E+03   -0.58856E-02   -0.88126E-02  7050   0.990E-01    0.119E+00
DAV:   4    -0.439623667611E+03   -0.20996E-02   -0.15616E-02  7530   0.858E-01    0.202E-01
DAV:   5    -0.439622699595E+03    0.96802E-03   -0.43350E-03  7185   0.469E-01    0.104E-01
DAV:   6    -0.439622671975E+03    0.27619E-04   -0.47485E-04  7065   0.835E-02    0.576E-02
DAV:   7    -0.439622663865E+03    0.81100E-05   -0.34689E-05  4200   0.466E-02    0.192E-02
DAV:   8    -0.439622674363E+03   -0.10498E-04   -0.29397E-05  3270   0.430E-02    0.295E-03
DAV:   9    -0.439622676727E+03   -0.23643E-05   -0.12748E-05  3225   0.423E-02
   1 F= -.43962268E+03 E0= -.43962268E+03  d E =-.888517E-14
```

Transport needs the bands' slopes within a few kT of each edge, which a uniform mesh smooths over where a valley is narrow. So the levels were found on a 6×6×4 mesh. No band bends sharply enough near an edge to need a finer spacing there. The mesh has 76 distinct k-points. 21 valence and 9 conduction bands come within 1.2 eV of the edges, and BoltzTraP2 fitted each by a Fourier series that reaches 128 Å in real space. The density, the levels and the fit took 619 s on 60 CPUs (Intel Xeon).

These are the levels in eV that VASP returned at those k-points, beginning with the nearest to either edge. V1 is the highest valence level and C1 the lowest conduction level.

| k | V3 | V2 | V1 | C1 | C2 | C3 |
| --- | --- | --- | --- | --- | --- | --- |
| (0, 0, 0.5) | −0.5398 | −0.4512 | −0.3209 | 3.2070 | 3.2128 | 3.2714 |
| (0.5, 0.5, 0.5) | −0.6945 | −0.5672 | −0.4585 | 3.0822 | 3.1768 | 3.1990 |
| (0.5, 0.5, 0.25) | −0.7081 | −0.5575 | −0.4663 | 3.0831 | 3.1766 | 3.1982 |
| (0.5, 0.5, 0) | −0.7433 | −0.5462 | −0.4759 | 3.0842 | 3.1763 | 3.1974 |
| (0, 0.5, 0.5) | −0.5835 | −0.5290 | −0.4303 | 3.0890 | 3.2417 | 3.2429 |
| (0, 0.5, 0.25) | −0.5507 | −0.5203 | −0.4439 | 3.0896 | 3.2416 | 3.2422 |
| (0, 0.5, 0) | −0.5344 | −0.4935 | −0.4710 | 3.0901 | 3.2412 | 3.2415 |
| (0.167, 0, 0.25) | −0.6098 | −0.4048 | −0.3351 | 3.1901 | 3.2134 | 3.2619 |
| (0, 0, 0.25) | −0.5406 | −0.4361 | −0.3362 | 3.1979 | 3.2197 | 3.2710 |
| (0, 0.167, 0.5) | −0.5566 | −0.4385 | −0.3386 | 3.1901 | 3.2183 | 3.2493 |
| (0.167, 0.5, 0.5) | −0.6290 | −0.5358 | −0.4438 | 3.1004 | 3.2123 | 3.2455 |
| (0.167, 0.5, 0.25) | −0.6149 | −0.5246 | −0.4617 | 3.1009 | 3.2130 | 3.2449 |
| (0.167, 0.5, −0.25) | −0.6032 | −0.5470 | −0.4445 | 3.1009 | 3.2120 | 3.2449 |
| (0.167, 0.5, 0) | −0.5882 | −0.5393 | −0.4615 | 3.1014 | 3.2127 | 3.2443 |
| (0.5, 0.333, 0.5) | −0.6402 | −0.5447 | −0.4445 | 3.1029 | 3.1820 | 3.1925 |
| (0.5, 0.333, −0.25) | −0.6461 | −0.5435 | −0.4418 | 3.1038 | 3.1834 | 3.1931 |
| (0.333, 0.5, 0.5) | −0.6819 | −0.5741 | −0.4599 | 3.1044 | 3.1799 | 3.2045 |
| (0.5, 0.333, 0.25) | −0.6454 | −0.5285 | −0.4574 | 3.1044 | 3.1812 | 3.1925 |
| (0.333, 0.5, −0.25) | −0.6876 | −0.5657 | −0.4660 | 3.1046 | 3.1808 | 3.2031 |
| (0, 0.167, 0.25) | −0.5529 | −0.4319 | −0.3439 | 3.1896 | 3.2191 | 3.2495 |
| (0.167, 0, 0) | −0.6061 | −0.3980 | −0.3439 | 3.1865 | 3.2139 | 3.2614 |
| (0.5, 0.333, 0) | −0.6520 | −0.5286 | −0.4540 | 3.1053 | 3.1826 | 3.1931 |
| (0.333, 0.5, 0.25) | −0.6851 | −0.5703 | −0.4654 | 3.1054 | 3.1797 | 3.2045 |
| (0.333, 0.5, 0) | −0.6920 | −0.5612 | −0.4723 | 3.1056 | 3.1805 | 3.2031 |
| (0.167, 0, 0.5) | −0.5987 | −0.3937 | −0.3476 | 3.1818 | 3.2184 | 3.2617 |
| (0.167, 0.167, 0.25) | −0.5811 | −0.3948 | −0.3493 | 3.1669 | 3.2161 | 3.2497 |
| (0.167, 0.167, 0.5) | −0.5704 | −0.4005 | −0.3502 | 3.1651 | 3.2159 | 3.2481 |
| (0.167, 0.333, −0.25) | −0.5565 | −0.4748 | −0.3942 | 3.1117 | 3.2248 | 3.2365 |
| (0.167, 0.333, 0) | −0.5655 | −0.4406 | −0.4171 | 3.1122 | 3.2243 | 3.2390 |
| (0.167, 0.333, 0.5) | −0.5797 | −0.4771 | −0.3869 | 3.1125 | 3.2256 | 3.2356 |
| (0.167, 0.333, 0.25) | −0.5873 | −0.4531 | −0.4014 | 3.1131 | 3.2251 | 3.2381 |
| (0.333, −0.333, 0.5) | −0.6703 | −0.5674 | −0.4676 | 3.1138 | 3.1927 | 3.2093 |
| (0.333, −0.333, −0.25) | −0.6639 | −0.5601 | −0.4801 | 3.1143 | 3.1908 | 3.2087 |
| (0.333, −0.333, 0.25) | −0.6823 | −0.5525 | −0.4710 | 3.1158 | 3.1920 | 3.2101 |
| (0.333, −0.333, 0) | −0.6795 | −0.5411 | −0.4866 | 3.1163 | 3.1903 | 3.2094 |
| (0.333, 0.333, −0.25) | −0.5820 | −0.4991 | −0.4193 | 3.1166 | 3.1904 | 3.2040 |
| (0.333, 0.333, 0.5) | −0.5872 | −0.4876 | −0.4256 | 3.1171 | 3.1905 | 3.2036 |
| (0.333, 0.333, 0) | −0.5755 | −0.4973 | −0.4248 | 3.1181 | 3.1910 | 3.2048 |
| (0.333, 0.333, 0.25) | −0.5815 | −0.4841 | −0.4324 | 3.1186 | 3.1911 | 3.2043 |
| (0.167, 0.167, −0.25) | −0.5503 | −0.3928 | −0.3584 | 3.1663 | 3.2124 | 3.2474 |
| (0, 0.167, −0.25) | −0.5567 | −0.4161 | −0.3585 | 3.1935 | 3.2126 | 3.2481 |
| (0, 0, 0) | −0.5411 | −0.4134 | −0.3591 | 3.1930 | 3.2221 | 3.2708 |
| (0.167, 0.167, 0) | −0.5604 | −0.3839 | −0.3601 | 3.1681 | 3.2126 | 3.2488 |
| (0, 0.333, 0) | −0.5523 | −0.4564 | −0.4182 | 3.1235 | 3.2355 | 3.2393 |
| (0, 0.333, 0.25) | −0.5533 | −0.4870 | −0.3912 | 3.1240 | 3.2352 | 3.2397 |
| (0, 0.333, −0.25) | −0.5589 | −0.4717 | −0.4070 | 3.1240 | 3.2365 | 3.2369 |
| (0, 0.333, 0.5) | −0.5612 | −0.4970 | −0.3861 | 3.1245 | 3.2358 | 3.2378 |
| (0.167, 0, −0.25) | −0.5963 | −0.3760 | −0.3672 | 3.1787 | 3.2184 | 3.2612 |
| (0.333, 0, 0) | −0.6050 | −0.4707 | −0.3694 | 3.1687 | 3.1980 | 3.2492 |
| (0, 0.167, 0) | −0.5524 | −0.4039 | −0.3696 | 3.1931 | 3.2133 | 3.2481 |
| (0.333, 0, 0.25) | −0.6080 | −0.4720 | −0.3707 | 3.1669 | 3.1997 | 3.2493 |
| (0.333, 0.167, 0) | −0.5546 | −0.4501 | −0.3711 | 3.1568 | 3.1897 | 3.2322 |
| (0.167, −0.333, −0.25) | −0.6112 | −0.5190 | −0.4571 | 3.1393 | 3.2013 | 3.2406 |
| (0.167, −0.333, 0) | −0.6042 | −0.5118 | −0.4727 | 3.1401 | 3.2004 | 3.2423 |
| (0.167, −0.333, 0.5) | −0.6086 | −0.5082 | −0.4597 | 3.1405 | 3.2012 | 3.2400 |
| (0.167, −0.333, 0.25) | −0.6013 | −0.4947 | −0.4815 | 3.1412 | 3.2004 | 3.2417 |
| (0.333, 0.167, −0.25) | −0.5554 | −0.4422 | −0.3800 | 3.1562 | 3.1874 | 3.2321 |
| (0.333, 0.167, 0.25) | −0.5639 | −0.4388 | −0.3809 | 3.1570 | 3.1903 | 3.2321 |
| (0.167, −0.167, 0.25) | −0.6078 | −0.4390 | −0.3845 | 3.1824 | 3.2140 | 3.2428 |
| (0.333, −0.167, 0.5) | −0.6311 | −0.4980 | −0.4193 | 3.1467 | 3.2040 | 3.2298 |
| (0.167, −0.167, 0.5) | −0.6116 | −0.4367 | −0.3857 | 3.1772 | 3.2177 | 3.2432 |
| (0.5, 0.167, −0.25) | −0.6029 | −0.5024 | −0.4088 | 3.1471 | 3.1780 | 3.2268 |
| (0.5, 0.167, 0.5) | −0.6081 | −0.5005 | −0.4191 | 3.1474 | 3.1759 | 3.2266 |
| (0.333, −0.167, −0.25) | −0.6303 | −0.4783 | −0.4380 | 3.1485 | 3.2017 | 3.2297 |
| (0.5, 0.167, 0) | −0.6017 | −0.4948 | −0.4121 | 3.1489 | 3.1785 | 3.2268 |
| (0.5, 0.167, 0.25) | −0.6061 | −0.4913 | −0.4236 | 3.1492 | 3.1764 | 3.2266 |
| (0.333, −0.167, 0.25) | −0.6294 | −0.4991 | −0.4098 | 3.1495 | 3.2051 | 3.2301 |
| (0.333, 0, −0.25) | −0.5983 | −0.4556 | −0.3886 | 3.1645 | 3.1989 | 3.2493 |
| (0.333, 0, 0.5) | −0.5994 | −0.4567 | −0.3902 | 3.1628 | 3.2005 | 3.2493 |
| (0.333, −0.167, 0) | −0.6272 | −0.4844 | −0.4239 | 3.1515 | 3.2027 | 3.2300 |
| (0.333, 0.167, 0.5) | −0.5650 | −0.4230 | −0.3970 | 3.1563 | 3.1883 | 3.2320 |
| (0.167, −0.167, 0) | −0.6178 | −0.4251 | −0.3997 | 3.1812 | 3.2126 | 3.2427 |
| (0.5, 0, 0.5) | −0.5972 | −0.5026 | −0.4224 | 3.1622 | 3.1778 | 3.2515 |
| (0.167, −0.167, −0.25) | −0.6212 | −0.4213 | −0.4025 | 3.1759 | 3.2162 | 3.2431 |
| (0.5, 0, 0.25) | −0.6041 | −0.4984 | −0.4143 | 3.1645 | 3.1771 | 3.2512 |
| (0.5, 0, 0) | −0.6062 | −0.4955 | −0.4067 | 3.1669 | 3.1765 | 3.2510 |

BoltzTraP2 returned −0.3210 eV for the valence band's top and 3.0823 eV for the conduction band's bottom. Their difference is a gap of 3.403 eV, against 3.392 eV in the run that relaxed the cell, which had rVV10 and other settings. A semilocal gap is too narrow, and a hybrid functional widens it by mixing in exact exchange. In separate runs in our DFT code, the dielectric-dependent hybrid of r²SCAN made this state's gap 2.101 eV wider than r²SCAN did, so for transport the two sides were moved that much further apart. That matters only for carriers that heat excites across it, and leaves the masses as they are.

A series can swing between its points, so 40 further k-points beside the edges were calculated and kept out of the fit:

| k | V1 calculated | V1 fitted | C1 calculated | C1 fitted |
| --- | --- | --- | --- | --- |
| (0.005, −0.012, 0.239) | −0.3382 | −0.3376 | 3.1978 | 3.1977 |
| (−0.026, −0.009, 0.278) | −0.3357 | −0.3377 | 3.1956 | 3.1972 |
| (−0.016, 0.032, 0.179) | −0.3438 | −0.3462 | 3.1955 | 3.1957 |
| (−0.068, 0.059, 0.307) | −0.3402 | −0.3448 | 3.1940 | 3.1957 |
| (0.005, −0.012, 0.489) | −0.3211 | −0.3211 | 3.2071 | 3.2069 |
| (−0.026, −0.009, −0.472) | −0.3215 | −0.3213 | 3.2058 | 3.2059 |
| (−0.016, 0.032, 0.429) | −0.3231 | −0.3236 | 3.2048 | 3.2051 |
| (−0.068, 0.059, −0.443) | −0.3321 | −0.3295 | 3.2032 | 3.2017 |
| (0.005, 0.155, 0.239) | −0.3418 | −0.3421 | 3.1931 | 3.1921 |
| (−0.026, 0.158, 0.278) | −0.3463 | −0.3466 | 3.1923 | 3.1923 |
| (−0.016, 0.199, 0.179) | −0.3605 | −0.3623 | 3.1800 | 3.1825 |
| (−0.068, 0.226, 0.307) | −0.3779 | −0.3776 | 3.1722 | 3.1746 |
| (0.005, 0.155, 0.489) | −0.3353 | −0.3351 | 3.1930 | 3.1923 |
| (−0.026, 0.158, −0.472) | −0.3432 | −0.3421 | 3.1945 | 3.1938 |
| (−0.016, 0.199, 0.429) | −0.3480 | −0.3473 | 3.1803 | 3.1817 |
| (−0.068, 0.226, −0.443) | −0.3771 | −0.3783 | 3.1749 | 3.1771 |
| (0.005, 0.488, 0.239) | −0.4438 | −0.4447 | 3.0898 | 3.0898 |
| (−0.026, 0.491, 0.278) | −0.4388 | −0.4397 | 3.0901 | 3.0902 |
| (−0.016, −0.468, 0.179) | −0.4507 | −0.4507 | 3.0905 | 3.0903 |
| (−0.068, −0.441, 0.307) | −0.4262 | −0.4265 | 3.0921 | 3.0913 |
| (0.005, 0.488, 0.489) | −0.4298 | −0.4298 | 3.0892 | 3.0891 |
| (−0.026, 0.491, −0.472) | −0.4317 | −0.4313 | 3.0897 | 3.0896 |
| (−0.016, −0.468, 0.429) | −0.4287 | −0.4283 | 3.0900 | 3.0898 |
| (−0.068, −0.441, −0.443) | −0.4191 | −0.4201 | 3.0924 | 3.0916 |
| (0.171, −0.012, 0.239) | −0.3362 | −0.3366 | 3.1899 | 3.1897 |
| (0.14, −0.009, 0.278) | −0.3353 | −0.3326 | 3.1944 | 3.1938 |
| (0.15, 0.032, 0.179) | −0.3347 | −0.3329 | 3.1919 | 3.1914 |
| (0.099, 0.059, 0.307) | −0.3297 | −0.3268 | 3.1975 | 3.1959 |
| (−0.495, 0.488, −0.011) | −0.4758 | −0.4758 | 3.0843 | 3.0843 |
| (0.474, 0.491, 0.028) | −0.4754 | −0.4751 | 3.0851 | 3.0853 |
| (0.484, −0.468, −0.071) | −0.4760 | −0.4754 | 3.0848 | 3.0849 |
| (0.432, −0.441, 0.057) | −0.4760 | −0.4766 | 3.0894 | 3.0903 |
| (−0.495, 0.488, 0.239) | −0.4676 | −0.4675 | 3.0833 | 3.0833 |
| (0.474, 0.491, 0.278) | −0.4646 | −0.4648 | 3.0841 | 3.0842 |
| (0.484, −0.468, 0.179) | −0.4681 | −0.4686 | 3.0844 | 3.0845 |
| (0.432, −0.441, 0.307) | −0.4633 | −0.4642 | 3.0883 | 3.0892 |
| (−0.495, 0.488, 0.489) | −0.4586 | −0.4586 | 3.0823 | 3.0823 |
| (0.474, 0.491, −0.472) | −0.4585 | −0.4585 | 3.0831 | 3.0833 |
| (0.484, −0.468, 0.429) | −0.4586 | −0.4587 | 3.0831 | 3.0832 |
| (0.432, −0.441, −0.443) | −0.4637 | −0.4636 | 3.0873 | 3.0883 |

Over all the bands, weighted by how near each level is to its edge, the root mean square miss is 2.9 meV. The series doesn't overshoot the calculated edges.

### Valleys and band edges

A valley is a minimum of a band's distance from the gap. Minima with a barrier of under 15 meV between them count as one valley, which is placed at a point of symmetry if it holds one, and its depth is that of its lowest point. These lie within 0.3 eV of their edge. Copies are those that symmetry makes, less any that are joined in that way, and more copies or bands hold more carriers at the same energy.

| Carriers | k | Depth (eV) | Copies | Bands |
| --- | --- | --- | --- | --- |
| holes | (0, 0, 0.5) | 0.000 | 1 | 1 |
| holes | (0, 0.5, 0) | 0.214 | 1 | 1 |
| holes | (0.017, 0.2, −0.125) | 0.272 | 2 | 1 |
| electrons | (0.5, 0.5, 0.5) | 0.000 | 1 | 1 |
| electrons | (0, 0.5, 0.5) | 0.007 | 1 | 1 |
| electrons | (0.5, 0.5, 0) | 0.092 | 1 | 1 |
| electrons | (0.5, 0.5, 0) | 0.108 | 1 | 1 |
| electrons | (0.5, 0.5, 0.5) | 0.141 | 1 | 1 |
| electrons | (0.5, 0.5, 0) | 0.260 | 1 | 1 |

The highest valence band is 0.17 eV wide among the calculated points, and the lowest conduction band 0.12 eV.

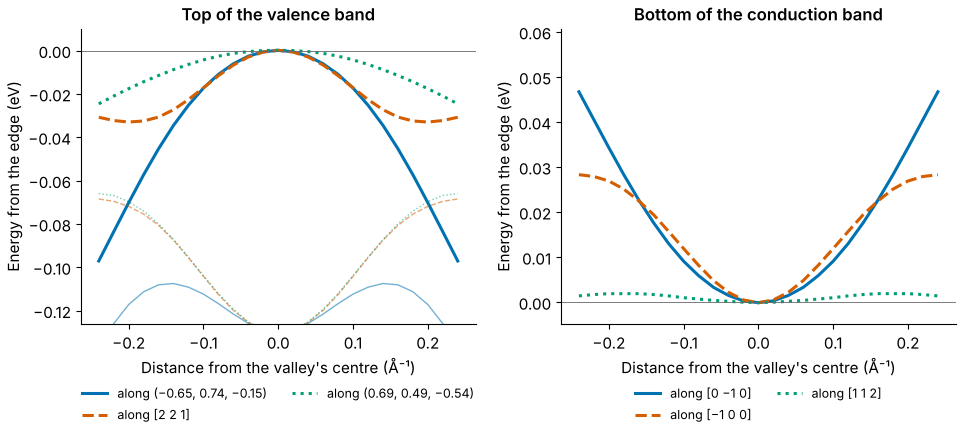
The interpolated bands of LiScAlPbBr9 (F3) near each edge, in r²SCAN, along the three principal axes of that side's conductivity. Thick lines are the band at the edge, and thin ones any of the next three that come into view. The two panels have their own scales.

The band at the holes' edge, in eV from that edge, through k = (0, 0, 0.5):

| Distance (Å⁻¹) | Along (−0.65, 0.74, −0.15) | Along [2 2 1] | Along (0.69, 0.49, −0.54) |
| --- | --- | --- | --- |
| −0.24 | −0.0971 | −0.0308 | −0.0246 |
| −0.22 | −0.0836 | −0.0323 | −0.0210 |
| −0.20 | −0.0702 | −0.0330 | −0.0176 |
| −0.18 | −0.0573 | −0.0325 | −0.0144 |
| −0.16 | −0.0453 | −0.0307 | −0.0115 |
| −0.14 | −0.0345 | −0.0273 | −0.0088 |
| −0.12 | −0.0252 | −0.0226 | −0.0064 |
| −0.10 | −0.0173 | −0.0172 | −0.0043 |
| −0.08 | −0.0110 | −0.0116 | −0.0026 |
| −0.06 | −0.0061 | −0.0067 | −0.0013 |
| −0.04 | −0.0026 | −0.0030 | −0.0005 |
| −0.02 | −0.0006 | −0.0007 | 0.0000 |
| 0.00 | 0.0001 | 0.0001 | 0.0001 |
| 0.02 | −0.0006 | −0.0007 | 0.0000 |
| 0.04 | −0.0026 | −0.0030 | −0.0005 |
| 0.06 | −0.0061 | −0.0067 | −0.0013 |
| 0.08 | −0.0110 | −0.0116 | −0.0026 |
| 0.10 | −0.0173 | −0.0172 | −0.0043 |
| 0.12 | −0.0252 | −0.0226 | −0.0064 |
| 0.14 | −0.0345 | −0.0273 | −0.0088 |
| 0.16 | −0.0453 | −0.0307 | −0.0115 |
| 0.18 | −0.0573 | −0.0325 | −0.0144 |
| 0.20 | −0.0702 | −0.0330 | −0.0176 |
| 0.22 | −0.0836 | −0.0323 | −0.0210 |
| 0.24 | −0.0971 | −0.0308 | −0.0246 |

Its rise is its mean move away from the gap at ±0.04 Å⁻¹, and a parabola has m/mₑ = 3.81 eV Å² × k² over that rise. These masses are the fitted series' at this one point, and the next section's average over all the warm carriers. A rise that is smaller than the fit's miss of 2.9 meV gives only a rough one.

| Along | Rise (meV) | Mass (mₑ) |
| --- | --- | --- |
| (−0.65, 0.74, −0.15) | 2.70 | 2.3 |
| [2 2 1] | 3.10 | 2.0 |
| (0.69, 0.49, −0.54) | 0.60 | 10 |

The band at the electrons' edge, in eV from that edge, through k = (0.5, 0.5, 0.5):

| Distance (Å⁻¹) | Along [0 −1 0] | Along [−1 0 0] | Along [1 1 2] |
| --- | --- | --- | --- |
| −0.24 | 0.0467 | 0.0283 | 0.0014 |
| −0.22 | 0.0405 | 0.0279 | 0.0017 |
| −0.20 | 0.0343 | 0.0269 | 0.0019 |
| −0.18 | 0.0283 | 0.0251 | 0.0019 |
| −0.16 | 0.0227 | 0.0225 | 0.0019 |
| −0.14 | 0.0176 | 0.0194 | 0.0017 |
| −0.12 | 0.0130 | 0.0157 | 0.0014 |
| −0.10 | 0.0091 | 0.0119 | 0.0010 |
| −0.08 | 0.0059 | 0.0082 | 0.0007 |
| −0.06 | 0.0033 | 0.0048 | 0.0004 |
| −0.04 | 0.0015 | 0.0022 | 0.0002 |
| −0.02 | 0.0003 | 0.0005 | 0.0000 |
| 0.00 | −0.0001 | −0.0001 | −0.0001 |
| 0.02 | 0.0003 | 0.0005 | 0.0000 |
| 0.04 | 0.0015 | 0.0022 | 0.0002 |
| 0.06 | 0.0033 | 0.0048 | 0.0004 |
| 0.08 | 0.0059 | 0.0082 | 0.0007 |
| 0.10 | 0.0091 | 0.0119 | 0.0010 |
| 0.12 | 0.0130 | 0.0157 | 0.0014 |
| 0.14 | 0.0176 | 0.0194 | 0.0017 |
| 0.16 | 0.0227 | 0.0225 | 0.0019 |
| 0.18 | 0.0283 | 0.0251 | 0.0019 |
| 0.20 | 0.0343 | 0.0269 | 0.0019 |
| 0.22 | 0.0405 | 0.0279 | 0.0017 |
| 0.24 | 0.0467 | 0.0283 | 0.0014 |

Its rises and masses are found in the same way. A rise that is smaller than the fit's miss gives only a rough mass.

| Along | Rise (meV) | Mass (mₑ) |
| --- | --- | --- |
| [0 −1 0] | 1.60 | 3.8 |
| [−1 0 0] | 2.30 | 2.7 |
| [1 1 2] | 0.30 | 20 |

### Effective masses

The mass that counts for conduction averages over every valley and band that the carriers occupy. With one time τ between collisions, σ = ne²τ/m, so the calculated σ/τ and n give the tensor 1/m without any knowledge of τ.

For holes at 300 K, BoltzTraP2 returned these densities and conductivities, with σ/τ in 10¹⁶ S/(m s):

| Fermi level into the band (eV) | Holes per cm³ | xx | xy | xz | yy | yz | zz |
| --- | --- | --- | --- | --- | --- | --- | --- |
| −0.260 | 1.15×10¹⁶ | 0.0065 | −0.0030 | 0.0009 | 0.0074 | −0.0004 | 0.0045 |
| −0.240 | 2.50×10¹⁶ | 0.0141 | −0.0065 | 0.0020 | 0.0161 | −0.0008 | 0.0097 |
| −0.220 | 5.41×10¹⁶ | 0.0305 | −0.0141 | 0.0042 | 0.0349 | −0.0018 | 0.0210 |
| −0.200 | 1.17×10¹⁷ | 0.0661 | −0.0305 | 0.0092 | 0.0756 | −0.0039 | 0.0454 |
| −0.180 | 2.54×10¹⁷ | 0.1433 | −0.0661 | 0.0199 | 0.1639 | −0.0085 | 0.0984 |
| −0.160 | 5.51×10¹⁷ | 0.3104 | −0.1432 | 0.0431 | 0.3552 | −0.0184 | 0.2132 |
| −0.140 | 1.19×10¹⁸ | 0.6723 | −0.3100 | 0.0932 | 0.7694 | −0.0398 | 0.4614 |
| −0.120 | 2.58×10¹⁸ | 1.4544 | −0.6707 | 0.2011 | 1.6650 | −0.0860 | 0.9971 |
| −0.100 | 5.58×10¹⁸ | 3.1390 | −1.4473 | 0.4315 | 3.5957 | −0.1849 | 2.1465 |
| −0.080 | 1.20×10¹⁹ | 6.7422 | −3.1078 | 0.9149 | 7.7323 | −0.3944 | 4.5850 |
| −0.060 | 2.56×10¹⁹ | 14.3347 | −6.6034 | 1.8922 | 16.4800 | −0.8258 | 9.6360 |
| −0.040 | 5.37×10¹⁹ | 29.8643 | −13.7371 | 3.7224 | 34.4991 | −1.6664 | 19.6066 |

Between those rows, the 1.0×10¹⁷ holes per cm³ of a net doping of 10¹⁷ have this σ/τ, in the same unit:

```
    0.056371    -0.026004     0.007836
   -0.026004     0.064507    -0.003342
    0.007836    -0.003342     0.038734
```

Dividing by ne²/mₑ = 0.2818, also in that unit, gives 1/m in 1/mₑ:

```
    0.20004    -0.09228     0.02781
   -0.09228     0.22892    -0.01186
    0.02781    -0.01186     0.13745
```

Its principal masses are 3.2 along (−0.65, 0.74, −0.15), 7.1 along [2 2 1] and 8.9 along (0.69, 0.49, −0.53). The conductivity mass of grains side by side is their harmonic mean, 5.30 mₑ. The Fermi level lies 0.204 eV from the edge, inside the gap, where one parabolic band of free electrons would hold 9.34×10¹⁵ per cm³. The density-of-states mass is therefore (1.00×10¹⁷/9.34×10¹⁵)^(2/3) = 4.86 mₑ.

With four different tenths of the k-points left out of the fit, though never the two at the edges, the conductivity mass is 5.282, 5.309, 5.541 and 5.364. Its largest change, 0.24 mₑ, is taken as the error from the sampling.

For electrons at 300 K, BoltzTraP2 returned these densities and conductivities, with σ/τ in 10¹⁶ S/(m s):

| Fermi level into the band (eV) | Electrons per cm³ | xx | xy | xz | yy | yz | zz |
| --- | --- | --- | --- | --- | --- | --- | --- |
| −0.280 | 1.10×10¹⁶ | 0.0017 | −0.0002 | 0.0000 | 0.0057 | 0.0000 | 0.0000 |
| −0.260 | 2.39×10¹⁶ | 0.0037 | −0.0004 | 0.0000 | 0.0124 | 0.0000 | 0.0001 |
| −0.240 | 5.18×10¹⁶ | 0.0079 | −0.0009 | 0.0000 | 0.0268 | 0.0000 | 0.0001 |
| −0.220 | 1.12×10¹⁷ | 0.0172 | −0.0019 | 0.0001 | 0.0581 | −0.0001 | 0.0003 |
| −0.200 | 2.44×10¹⁷ | 0.0372 | −0.0041 | 0.0001 | 0.1260 | −0.0001 | 0.0007 |
| −0.180 | 5.28×10¹⁷ | 0.0807 | −0.0090 | 0.0003 | 0.2730 | −0.0003 | 0.0015 |
| −0.160 | 1.14×10¹⁸ | 0.1747 | −0.0194 | 0.0006 | 0.5915 | −0.0006 | 0.0033 |
| −0.140 | 2.48×10¹⁸ | 0.3780 | −0.0422 | 0.0014 | 1.2803 | −0.0012 | 0.0071 |
| −0.120 | 5.36×10¹⁸ | 0.8163 | −0.0915 | 0.0030 | 2.7672 | −0.0027 | 0.0154 |
| −0.100 | 1.16×10¹⁹ | 1.7550 | −0.1989 | 0.0064 | 5.9608 | −0.0057 | 0.0332 |
| −0.080 | 2.48×10¹⁹ | 3.7387 | −0.4331 | 0.0138 | 12.7479 | −0.0123 | 0.0711 |
| −0.060 | 5.27×10¹⁹ | 7.8136 | −0.9464 | 0.0294 | 26.8557 | −0.0262 | 0.1505 |

Between those rows, the 1.0×10¹⁷ electrons per cm³ of a net doping of 10¹⁷ have this σ/τ, in the same unit:

```
    0.015285    -0.001699     0.000056
   -0.001699     0.051735    -0.000050
    0.000056    -0.000050     0.000288
```

Dividing by ne²/mₑ = 0.2818, also in that unit, gives 1/m in 1/mₑ:

```
    0.05424    -0.00603     0.00020
   -0.00603     0.18359    -0.00018
    0.00020    -0.00018     0.00102
```

Its principal masses are 5.4 along [0 1 0], 19 along [1 0 0] and over 30 along [1 1 2]. The conductivity mass of grains side by side is their harmonic mean, 12.6 mₑ. The Fermi level lies 0.223 eV from the edge, inside the gap, where one parabolic band of free electrons would hold 4.50×10¹⁵ per cm³. The density-of-states mass is therefore (1.00×10¹⁷/4.50×10¹⁵)^(2/3) = 7.91 mₑ.

With four different tenths of the k-points left out of the fit, though never the two at the edges, the conductivity mass is 12.57, 12.55, 12.54 and 12.62. Its largest change, 0.059 mₑ, is taken as the error from the sampling. BoltzTraP2's four fits and sums, for both carriers, took 20 s on 4 CPUs (AMD EPYC).

Hotter carriers reach further from the edge, where a band is no longer a parabola and other valleys begin:

| Carriers | T (K) | Lightest | Middle | Heaviest | Conductivity mass | Density-of-states mass |
| --- | --- | --- | --- | --- | --- | --- |
| holes | 300 | 3.20 | 7.05 | 8.88 | 5.30 | 4.86 |
| holes | 600 | 4.73 | 10.7 | 15.6 | 8.12 | 5.02 |
| holes | 900 | 6.60 | 13.2 | 24.5 | 11.2 | 4.91 |
| electrons | 300 | 5.44 | 18.5 | over 30 | 12.6 | 7.91 |
| electrons | 600 | 11.8 | over 30 | over 30 | 25.8 | 7.56 |
| electrons | 900 | 20.6 | over 30 | over 30 | over 30 | 7.21 |

### The undoped crystal

A band holds carriers as N = 2(m kT/2πħ²)^(3/2) levels at its edge would, with m the density-of-states mass above. Heat then excites nᵢ = √(N_c N_v) exp(−E_g/2kT) of each kind. The gap is 3.403 + 2.101 = 5.504 eV, with the correction from the dielectric-dependent hybrid of r²SCAN, and is kept at its value for atoms at rest. Hybrids differ in how much exact exchange they mix in, and so in the gap. In the calculation of this polymorph's optics, HSE06 widens it by 4.265 − 3.392 = 0.873 eV. That would multiply nᵢ at 300 K by exp((2.101 − 0.873) eV/2kT), which is about 2.1×10¹⁰, and shows how uncertain nᵢ is.

| T (K) | N_c (per cm³) | N_v (per cm³) | E_g/2kT | nᵢ (per cm³) | Fermi level above the valence top (eV) |
| --- | --- | --- | --- | --- | --- |
| 300 | 5.58×10²⁰ | 2.69×10²⁰ | 106.46 | 2.26×10⁻²⁶ | 2.743 |
| 600 | 1.48×10²¹ | 7.97×10²⁰ | 53.23 | 0.00829 | 2.736 |
| 900 | 2.52×10²¹ | 1.42×10²¹ | 35.49 | 7.34×10⁵ | 2.730 |

### Limits

A mass's error bar is its largest change when a tenth of the k-points is left out of the fit. That covers the sampling alone, and not the functional or the model. Spin–orbit coupling is left out of F3-1, though heavy elements make up much of a band edge in the run that relaxed the cell, so that side's mass is uncertain. No Boltzmann mobility is given for holes. The holes' conductivity mass is over 3 electron masses, so they would go only about an atomic spacing between collisions, and band transport doesn't describe them. No Boltzmann mobility is given for electrons. The electrons' conductivity mass is over 3 electron masses, so they would go only about an atomic spacing between collisions, and band transport doesn't describe them. Whether the crystal can be doped is a question for its defects.

## Thermoelectric transport in LiScAlPbBr9 (F3)

The bands are VASP's, in r²SCAN, with a Hubbard U where the polymorph has one.

The values are those of state F3-1, which stands for the polymorph. The bands, and any rates of scattering, are those of the calculation of the carriers.

### From the bands alone

The Seebeck coefficient S is the mean entropy that a carrier takes with it, over its charge. It depends on how the time between collisions changes with energy, and not on its size, so with few carriers, all of one kind, the bands nearly settle it. Rigid bands are filled to each doping. Two simple models show how much it hangs on the scattering: one time for all carriers, and a rate in proportion to the density of states, as sound waves give. σ/τ is the conductivity for each second of that one time. A mean S is tr(σS)/tr σ, in which each direction counts by its conductivity, so off-diagonal terms can put it outside the three entries shown. The second model's rate can turn the sign of S, which is that model's doing and no prediction. Where heat excites about as many carriers as the doping gives, electrons and holes cancel in S, which then hangs on the gap and on the ratio of their times.

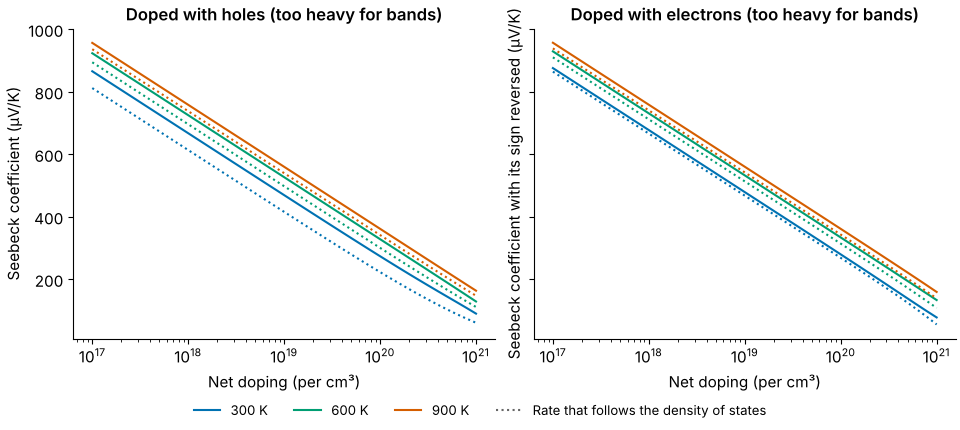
The Seebeck coefficient of LiScAlPbBr9 (F3) from its bands alone, for grains side by side. Solid lines give every carrier the same time between collisions, and dotted ones a rate of scattering in proportion to the density of states. Where the carriers are too heavy for bands, the values are only formal.

With holes, which are too heavy for band transport, so that these are formal values, BoltzTraP2's sums give the following, with S in μV/K:

| T (K) | Net doping per cm³ | Fermi level into the band (eV) | S xx | S yy | S zz | Mean S | Mean S in the second model | σ/τ (S/(m s)) |
| --- | --- | --- | --- | --- | --- | --- | --- | --- |
| 300 | 10¹⁷ | −0.204 | +880 | +893 | +820 | +866 | +812 | 5.32×10¹⁴ |
| 300 | 3×10¹⁷ | −0.176 | +785 | +798 | +726 | +771 | +717 | 1.60×10¹⁵ |
| 300 | 10¹⁸ | −0.145 | +682 | +694 | +622 | +668 | +614 | 5.32×10¹⁵ |
| 300 | 3×10¹⁸ | −0.116 | +587 | +600 | +527 | +573 | +519 | 1.59×10¹⁶ |
| 300 | 10¹⁹ | −0.085 | +483 | +496 | +424 | +470 | +416 | 5.30×10¹⁶ |
| 300 | 3×10¹⁹ | −0.056 | +389 | +402 | +330 | +376 | +323 | 1.58×10¹⁷ |
| 300 | 10²⁰ | −0.022 | +286 | +298 | +228 | +274 | +223 | 5.13×10¹⁷ |
| 300 | 3×10²⁰ | +0.012 | +194 | +205 | +141 | +185 | +139 | 1.44×10¹⁸ |
| 300 | 10²¹ | +0.062 | +91 | +104 | +61 | +90 | +61 | 3.97×10¹⁸ |
| 600 | 10¹⁷ | −0.465 | +930 | +939 | +891 | +924 | +895 | 3.47×10¹⁴ |
| 600 | 3×10¹⁷ | −0.408 | +835 | +845 | +797 | +829 | +800 | 1.04×10¹⁵ |
| 600 | 10¹⁸ | −0.345 | +732 | +741 | +693 | +725 | +696 | 3.47×10¹⁵ |
| 600 | 3×10¹⁸ | −0.289 | +637 | +646 | +598 | +631 | +602 | 1.04×10¹⁶ |
| 600 | 10¹⁹ | −0.226 | +533 | +543 | +495 | +527 | +498 | 3.46×10¹⁶ |
| 600 | 3×10¹⁹ | −0.169 | +438 | +448 | +400 | +432 | +404 | 1.03×10¹⁷ |
| 600 | 10²⁰ | −0.105 | +334 | +344 | +297 | +329 | +301 | 3.39×10¹⁷ |
| 600 | 3×10²⁰ | −0.044 | +239 | +248 | +203 | +234 | +208 | 9.73×10¹⁷ |
| 600 | 10²¹ | +0.034 | +134 | +142 | +102 | +129 | +111 | 2.77×10¹⁸ |
| 900 | 10¹⁷ | −0.741 | +964 | +969 | +931 | +957 | +937 | 2.52×10¹⁴ |
| 900 | 3×10¹⁷ | −0.656 | +870 | +875 | +837 | +862 | +842 | 7.56×10¹⁴ |
| 900 | 10¹⁸ | −0.563 | +766 | +771 | +733 | +759 | +738 | 2.52×10¹⁵ |
| 900 | 3×10¹⁸ | −0.478 | +671 | +676 | +639 | +664 | +644 | 7.55×10¹⁵ |
| 900 | 10¹⁹ | −0.384 | +567 | +573 | +535 | +560 | +540 | 2.51×10¹⁶ |
| 900 | 3×10¹⁹ | −0.299 | +473 | +478 | +440 | +466 | +445 | 7.52×10¹⁶ |
| 900 | 10²⁰ | −0.204 | +369 | +374 | +337 | +362 | +342 | 2.48×10¹⁷ |
| 900 | 3×10²⁰ | −0.115 | +274 | +279 | +243 | +267 | +248 | 7.17×10¹⁷ |
| 900 | 10²¹ | −0.007 | +171 | +174 | +141 | +164 | +147 | 2.12×10¹⁸ |

With four different tenths of the k-points left out of the fit, the mean S at 300 K and 10¹⁹ holes per cm³ is +468.8, +469.1, +471.4 and +470.8.

With electrons, which are too heavy for band transport, so that these are formal values, BoltzTraP2's sums give the following, with S in μV/K:

| T (K) | Net doping per cm³ | Fermi level into the band (eV) | S xx | S yy | S zz | Mean S | Mean S in the second model | σ/τ (S/(m s)) |
| --- | --- | --- | --- | --- | --- | --- | --- | --- |
| 300 | 10¹⁷ | −0.223 | −875 | −876 | −940 | −876 | −865 | 2.24×10¹⁴ |
| 300 | 3×10¹⁷ | −0.195 | −781 | −781 | −845 | −781 | −770 | 6.73×10¹⁴ |
| 300 | 10¹⁸ | −0.163 | −677 | −677 | −742 | −678 | −666 | 2.24×10¹⁵ |
| 300 | 3×10¹⁸ | −0.135 | −582 | −582 | −647 | −583 | −572 | 6.72×10¹⁵ |
| 300 | 10¹⁹ | −0.104 | −479 | −479 | −544 | −479 | −468 | 2.24×10¹⁶ |
| 300 | 3×10¹⁹ | −0.075 | −385 | −383 | −450 | −384 | −373 | 6.66×10¹⁶ |
| 300 | 10²⁰ | −0.043 | −283 | −278 | −349 | −280 | −269 | 2.16×10¹⁷ |
| 300 | 3×10²⁰ | −0.010 | −196 | −179 | −262 | −184 | −172 | 6.03×10¹⁷ |
| 300 | 10²¹ | +0.035 | −128 | −63 | −166 | −78 | −56 | 1.50×10¹⁸ |
| 600 | 10¹⁷ | −0.496 | −959 | −919 | −977 | −930 | −910 | 1.09×10¹⁴ |
| 600 | 3×10¹⁷ | −0.440 | −864 | −824 | −882 | −835 | −816 | 3.28×10¹⁴ |
| 600 | 10¹⁸ | −0.377 | −761 | −720 | −779 | −731 | −712 | 1.09×10¹⁵ |
| 600 | 3×10¹⁸ | −0.320 | −666 | −625 | −684 | −637 | −617 | 3.28×10¹⁵ |
| 600 | 10¹⁹ | −0.258 | −562 | −522 | −580 | −533 | −514 | 1.09×10¹⁶ |
| 600 | 3×10¹⁹ | −0.201 | −468 | −427 | −485 | −438 | −419 | 3.25×10¹⁶ |
| 600 | 10²⁰ | −0.138 | −364 | −323 | −381 | −334 | −314 | 1.06×10¹⁷ |
| 600 | 3×10²⁰ | −0.078 | −271 | −226 | −285 | −239 | −218 | 3.02×10¹⁷ |
| 600 | 10²¹ | −0.007 | −170 | −118 | −176 | −134 | −108 | 8.34×10¹⁷ |
| 900 | 10¹⁷ | −0.786 | −982 | −946 | −987 | −957 | −939 | 6.61×10¹³ |
| 900 | 3×10¹⁷ | −0.701 | −887 | −852 | −892 | −863 | −844 | 1.98×10¹⁴ |
| 900 | 10¹⁸ | −0.607 | −784 | −748 | −789 | −759 | −741 | 6.61×10¹⁴ |
| 900 | 3×10¹⁸ | −0.522 | −689 | −653 | −695 | −664 | −646 | 1.98×10¹⁵ |
| 900 | 10¹⁹ | −0.429 | −585 | −549 | −591 | −560 | −542 | 6.59×10¹⁵ |
| 900 | 3×10¹⁹ | −0.343 | −491 | −455 | −497 | −466 | −447 | 1.97×10¹⁶ |
| 900 | 10²⁰ | −0.249 | −387 | −350 | −393 | −362 | −343 | 6.48×10¹⁶ |
| 900 | 3×10²⁰ | −0.162 | −291 | −255 | −297 | −266 | −247 | 1.87×10¹⁷ |
| 900 | 10²¹ | −0.060 | −185 | −147 | −188 | −160 | −139 | 5.41×10¹⁷ |

With four different tenths of the k-points left out of the fit, the mean S at 300 K and 10¹⁹ electrons per cm³ is −479.1, −479.1, −479.0 and −479.4.

### Limits

The error bar on a Seebeck coefficient from the bands alone is its largest change when a tenth of the k-points is left out of the fit. That covers the sampling alone, and not the functional or the model. Spin–orbit coupling is left out of F3-1, though heavy elements make up much of a band edge in the run that relaxed the cell, so that side's mass is uncertain. No power factor is given for holes. The holes' conductivity mass is over 3 electron masses, so they would go only about an atomic spacing between collisions, and band transport doesn't describe them. No power factor is given for electrons. The electrons' conductivity mass is over 3 electron masses, so they would go only about an atomic spacing between collisions, and band transport doesn't describe them. The holes are so heavy that they may hop, and the Seebeck coefficient of a band then doesn't apply. The electrons are so heavy that they may hop, and the Seebeck coefficient of a band then doesn't apply. The bands are taken as rigid, and as they are at 0 K. Whether the crystal can be doped so far, or survives these temperatures, isn't decided here.
